# Simulated properties of Yb2Os3S8O24, polymorph S8

The nominal charges in Yb2Os3S8O24 are Yb +2, Os +4, S +4 and O -2. A structure search gave the polymorphs and their orderings their names. “The learned potential” is the interatomic potential of that search. Our DFT code, like VASP, is a plane-wave DFT code. r²SCAN+EpsX is a hybrid whose share of exact exchange is set by the crystal's calculated ε∞. These logs supplement a report on the compound, whose other calculations supply the inputs that aren't derived here.

S8, an ordered state, as relaxed in r²SCAN+rVV10 with no U, in fractional coordinates:
P1; a 8.142, b 8.192, c 8.804, α 109.1, β 93.5, γ 104.2
Yb 0.041 0.001 0.053
Yb 0.476 0.437 0.979
Os 0.155 0.753 0.405
Os 0.578 0.038 0.470
Os 0.962 0.422 0.656
S 0.796 0.800 0.284
S 0.340 0.855 0.107
S 0.787 0.602 0.753
S 0.234 0.384 0.207
S 0.760 0.181 0.863
S 0.266 0.166 0.617
S 0.119 0.617 0.578
S 0.768 0.263 0.441
O 0.123 0.994 0.542
O 0.418 0.466 0.255
O 0.645 0.067 0.709
O 0.299 0.943 0.995
O 0.903 0.721 0.911
O 0.898 0.952 0.248
O 0.628 0.499 0.792
O 0.155 0.260 0.287
O 0.908 0.308 0.827
O 0.188 0.315 0.649
O 0.902 0.687 0.319
O 0.502 0.968 0.217
O 0.390 0.179 0.501
O 0.728 0.872 0.438
O 0.389 0.838 0.460
O 0.345 0.672 0.020
O 0.671 0.283 0.981
O 0.140 0.524 0.223
O 0.832 0.070 0.932
O 0.664 0.683 0.149
O 0.203 0.279 0.028
O 0.752 0.700 0.652
O 0.351 0.169 0.769
O 0.191 0.855 0.205
Yb has 7 O at 2.19–2.51 Å; Os has 2 or 5 O at 1.83–2.22 Å; S has 0 to 4 O at 1.43–1.53 Å; Os–S contacts of 2.12–2.30 Å.
By those neighbours, the Yb polyhedra share corners with one another and form isolated groups; the Os polyhedra share corners with one another and form isolated groups; no two S share an anion. All the bonds between cations and anions together form isolated groups and a three-dimensional network.

A calculation below may use another cell or other axes, or relax the structure again.

## Magnetism of Yb2Os3S8O24, polymorph S8

These runs look for the magnetic ground state. They fix a Hubbard U, try several fillings of the open shells, and go on to compare spin orders where there are any to compare.

Starting structure, polymorph S8, as r²SCAN+rVV10 relaxed it
atoms  volume (Å³ an atom)
37     14.366

Our DFT code, linear response in r²SCAN+U, polymorph S8, in a first state, with U in = Os 4.0 eV, Yb 4.0 eV, cell repeated 1×1×1
Crystal: 37 atoms, lattice volume = 531.551 Å³
The response gave no U.

Our DFT code, linear response in r²SCAN+U, polymorph S8, in the lowest state of an earlier search, with U in = Os 4.0 eV, Yb 4.0 eV, cell repeated 1×1×1
Crystal: 37 atoms, lattice volume = 531.551 Å³
Yb (atom 32 and its equivalents): n₀ = 13.0226, χ₀ = -1.3598 eV⁻¹, χ = -0.1194 eV⁻¹, U = 7.670 eV
Yb (atom 33 and its equivalents): n₀ = 13.0392, χ₀ = -1.5862 eV⁻¹, χ = -0.1207 eV⁻¹, U = 7.674 eV
Os (atom 34 and its equivalents): n₀ = 6.0613, χ₀ = -0.4590 eV⁻¹, χ = -0.1724 eV⁻¹, U = 3.505 eV
Os (atom 35 and its equivalents): n₀ = 6.2607, χ₀ = -0.3730 eV⁻¹, χ = -0.1529 eV⁻¹, U = 3.817 eV
Os (atom 36 and its equivalents): n₀ = 6.6610, χ₀ = -0.5897 eV⁻¹, χ = -0.1834 eV⁻¹, U = 3.653 eV

Our DFT code, linear response in r²SCAN+U, polymorph S8, in the lowest state of the search below, with U in = Os 3.66 eV, Yb 7.67 eV, cell repeated 1×1×1
Crystal: 37 atoms, lattice volume = 531.551 Å³
Yb (atom 32 and its equivalents): n₀ = 12.9784, χ₀ = -0.0081 eV⁻¹, χ = -0.0080 eV⁻¹, U = 2.109 eV
Yb (atom 33 and its equivalents): n₀ = 12.9779, χ₀ = -0.0077 eV⁻¹, χ = -0.0075 eV⁻¹, U = 3.002 eV
Os (atom 34 and its equivalents): n₀ = 6.0968, χ₀ = -0.4420 eV⁻¹, χ = -0.1725 eV⁻¹, U = 3.459 eV
Os (atom 35 and its equivalents): n₀ = 6.2753, χ₀ = -0.3777 eV⁻¹, χ = -0.1552 eV⁻¹, U = 3.733 eV
Os (atom 36 and its equivalents): n₀ = 6.7057, χ₀ = -0.6305 eV⁻¹, χ = -0.1941 eV⁻¹, U = 3.487 eV



Occupation-matrix control in r²SCAN+U, polymorph S8, Yb with 13 electrons: 12 of 12 starts converged (its two orbital bases give 11 distinct high-spin fillings), and the lowest 10 are listed.

start                                                                                     above lowest (eV an ion)  gap (eV)  moments (μB)
↑ x3 y3 z3 x(y2-z2) y(z2-x2) z(x2-y2) xyz, ↓ x3 y3 z3 x(y2-z2) y(z2-x2) z(x2-y2) xyz      0.0000                    0.89      O |m| 0.00 to 0.34 S |m| 0.00 to 0.22 Yb +0.99,-0.99 Os |m| 0.31 to 0.64
↑ z3 xz2 yz2 z(x2-y2) xyz x(x2-3y2) y(3x2-y2), ↓ z3 xz2 yz2 z(x2-y2) xyz x(x2-3y2)        0.0001                    0.89      O |m| 0.00 to 0.34 S |m| 0.00 to 0.22 Yb +0.99,+0.99 Os |m| 0.31 to 0.64
↑ z3 xz2 yz2 z(x2-y2) xyz x(x2-3y2) y(3x2-y2), ↓ z3 xz2 yz2 z(x2-y2) xyz y(3x2-y2)        0.0228                    0.84      O |m| 0.00 to 0.38 S |m| 0.00 to 0.20 Yb +0.99,+0.99 Os |m| 0.38 to 0.88
↑ z3 xz2 yz2 z(x2-y2) xyz x(x2-3y2) y(3x2-y2), ↓ z3 xz2 z(x2-y2) xyz x(x2-3y2) y(3x2-y2)  0.0228                    0.84      O |m| 0.00 to 0.38 S |m| 0.00 to 0.20 Yb +0.99,+0.99 Os |m| 0.38 to 0.88
↑ x3 y3 z3 x(y2-z2) y(z2-x2) z(x2-y2) xyz, ↓ x3 y3 z3 x(y2-z2) y(z2-x2) xyz               0.0228                    0.84      O |m| 0.00 to 0.38 S |m| 0.00 to 0.20 Yb +0.99,+0.99 Os |m| 0.38 to 0.88
↑ x3 y3 z3 x(y2-z2) y(z2-x2) z(x2-y2) xyz, ↓ x3 y3 x(y2-z2) y(z2-x2) z(x2-y2) xyz         0.0310                    0.84      O |m| 0.00 to 0.38 S |m| 0.00 to 0.20 Yb +0.99,+0.99 Os |m| 0.38 to 0.88
↑ z3 xz2 yz2 z(x2-y2) xyz x(x2-3y2) y(3x2-y2), ↓ z3 yz2 z(x2-y2) xyz x(x2-3y2) y(3x2-y2)  0.0310                    0.84      O |m| 0.00 to 0.38 S |m| 0.00 to 0.20 Yb +0.99,+0.99 Os |m| 0.38 to 0.88
↑ x3 y3 z3 x(y2-z2) y(z2-x2) z(x2-y2) xyz, ↓ x3 y3 z3 x(y2-z2) y(z2-x2) z(x2-y2)          0.0876                    1.18      O |m| 0.00 to 0.37 S |m| 0.00 to 0.19 Yb +1.00,+0.99 Os |m| 0.04 to 0.72
↑ x3 y3 z3 x(y2-z2) y(z2-x2) z(x2-y2) xyz, ↓ x3 y3 z3 y(z2-x2) z(x2-y2) xyz               0.0898                    1.18      O |m| 0.00 to 0.37 S |m| 0.00 to 0.19 Yb +1.00,+0.99 Os |m| 0.05 to 0.73
↑ x3 y3 z3 x(y2-z2) y(z2-x2) z(x2-y2) xyz, ↓ x3 y3 z3 x(y2-z2) z(x2-y2) xyz               0.1051                    1.17      O |m| 0.00 to 0.37 S |m| 0.00 to 0.19 Yb +1.00,+1.00 Os |m| 0.02 to 0.72

Occupation-matrix control in r²SCAN+U, polymorph S8, Os with 4 electrons on two of the cell's three Os ions, over which the whole cell's energy is shared, while the others start as they last ended: 9 of 9 starts converged (the shell has 5 high-spin fillings), and the lowest 9 are listed. Heights are counted from the state that the search began with, which lies below them all
start                     above lowest (eV an ion)  gap (eV)  moments (μB)
↑ xz yz xy, ↓ xz          0.0013                    0.92      O |m| 0.00 to 0.35 S |m| 0.00 to 0.30 Yb +0.99,+0.99 Os |m| 0.31 to 0.99
↑ xz yz x2-y2 xy, ↓ none  0.0014                    0.91      O |m| 0.00 to 0.35 S |m| 0.00 to 0.30 Yb +0.99,+0.99 Os |m| 0.31 to 0.99
↑ z2 xz yz xy, ↓ none     0.0014                    0.91      O |m| 0.00 to 0.35 S |m| 0.00 to 0.30 Yb +0.99,+0.99 Os |m| 0.31 to 0.99
↑ xz yz, ↓ xz yz          0.0140                    0.90      O |m| 0.00 to 0.32 S |m| 0.00 to 0.20 Yb +0.99,+0.99 Os |m| 0.06 to 0.83
↑ xz xy, ↓ xz xy          0.1010                    1.03      S |m| 0.00 to 0.20 Yb +0.99,+0.99 Os |m| 0.18 to 0.54
↑ z2 xz yz x2-y2, ↓ none  0.1032                    0.90      O |m| 0.00 to 0.38 S |m| 0.00 to 0.30 Yb +0.99,+0.99 Os |m| 0.36 to 0.87
↑ xz yz xy, ↓ xy          0.1032                    0.90      O |m| 0.00 to 0.38 S |m| 0.00 to 0.30 Yb +0.99,+0.99 Os |m| 0.36 to 0.87
↑ z2 yz x2-y2 xy, ↓ none  0.2363                    0.77      O |m| 0.00 to 0.44 S |m| 0.00 to 0.32 Yb +0.99,+0.99 Os |m| 0.70 to 0.92
↑ z2 xz x2-y2 xy, ↓ none  0.3065                    0.00      O |m| 0.00 to 0.39 S |m| 0.00 to 0.30 Yb +0.99,+0.99 Os |m| 0.55 to 0.87

Occupation-matrix control in r²SCAN+U, polymorph S8, Os with 5 electrons on one of the cell's three Os ions, over which the whole cell's energy is shared, while the others start as they last ended: 5 of 5 starts converged (the shell has 1 high-spin filling), and the lowest 5 are listed. Heights are counted from the state that the search began with, which lies below them all
start                        above lowest (eV an ion)  gap (eV)  moments (μB)
↑ xz yz xy, ↓ xz xy          0.2062                    0.89      O |m| 0.00 to 0.38 S |m| 0.00 to 0.30 Yb +0.99,+0.99 Os |m| 0.36 to 0.87
↑ xz yz xy, ↓ xz yz          0.4618                    0.64      O |m| 0.00 to 0.43 S |m| 0.00 to 0.30 Yb +0.99,+0.99 Os |m| 0.46 to 0.70
↑ xz yz x2-y2 xy, ↓ xz       0.4619                    0.64      O |m| 0.00 to 0.43 S |m| 0.00 to 0.30 Yb +0.99,+0.99 Os |m| 0.46 to 0.70
↑ z2 xz yz x2-y2 xy, ↓ none  0.4726                    0.77      O |m| 0.00 to 0.44 S |m| 0.00 to 0.32 Yb +0.99,+0.99 Os |m| 0.70 to 0.92
↑ xz yz x2-y2 xy, ↓ xy       0.5050                    0.46      O |m| 0.00 to 0.36 S |m| 0.00 to 0.29 Yb +0.99,+0.99 Os |m| 0.28 to 0.81

U-ramping in r²SCAN+U, polymorph S8
share of U  E (eV)        gap (eV)
0           -82688.87842  0.0
0.1         -82687.68098  0.0
0.2         -82686.47192  0.0
0.4         -82684.1135   0.0
0.6         -82681.90047  0.039
0.8         -82679.93655  0.603
1           -82678.05849  0.894

The routes to the ground state at that U, polymorph S8. Each is named for its start, which the run is free to leave. The fillings tried have the nominal charge's count of electrons, or one within an electron of it. Where none of them beat the state that the search began with, an element's lowest filling is that state's
route                          E (eV)        gap (eV)  moments (μB)
lowest of all                  -82678.0877   0.893     O |m| 0.00 to 0.34 S +0.00,+0.00,-0.00,+0.00,+0.00,+0.00,-0.18,+0.22 Yb +0.99,-0.99 Os +0.64,-0.31,+0.54
each element's lowest filling  -82677.97789  1.168     O |m| 0.00 to 0.37 S +0.00,+0.00,-0.00,+0.00,+0.00,+0.00,-0.09,-0.19 Yb +0.99,+0.99 Os +0.72,+0.38,-0.02
Our code's search              -82678.05931  0.898     O |m| 0.00 to 0.32 S +0.00,+0.00,+0.00,+0.00,-0.00,+0.00,+0.19,+0.20 Yb +0.99,-0.99 Os +0.83,-0.33,-0.06
U-ramping                      -82678.05849  0.894     O |m| 0.00 to 0.32 S +0.00,+0.00,+0.00,+0.00,-0.00,+0.00,+0.18,+0.21 Yb +0.99,+0.99 Os +0.83,-0.33,-0.06

Unlike fillings after relaxation of the cell and atoms in r²SCAN+U+D4, polymorph S8. The spin orders are calculated on filling 2
state      atoms  volume (Å³ an atom)  space group  E (eV)        gap (eV)  moments (μB)
filling 1  37     14.303               P1           -82681.3484   1.109     O |m| 0.00 to 0.32 S +0.00,+0.00,-0.00,+0.00,+0.00,+0.00,-0.26,-0.24 Yb +0.99,+0.99 Os +0.64,+0.50,+0.19
filling 2  37     14.371               P1           -82681.36414  1.207     O |m| 0.00 to 0.40 S +0.00,+0.00,+0.00,+0.00,-0.00,+0.00,+0.31,-0.23 Yb +0.99,+0.99 Os +0.88,+0.46,-0.68
filling 3  37     14.294               P1           -82681.33674  1.095     O |m| 0.00 to 0.31 S +0.00,+0.00,-0.00,+0.00,+0.00,+0.00,-0.25,-0.24 Yb +0.99,+0.99 Os +0.63,+0.50,+0.20

The same in HSE06+D4, polymorph S8
state      E (eV)        gap (eV)  moments (μB)
filling 2  -82575.35347  1.384     O |m| 0.00 to 0.45 S +0.00,+0.00,+0.00,+0.00,-0.00,+0.00,+0.16,-0.14 Yb +0.98,+0.98 Os +0.89,+0.36,-0.55
filling 1  -82575.26274  1.145     O |m| 0.00 to 0.38 S +0.00,+0.00,-0.00,+0.00,+0.00,+0.00,-0.19,-0.12 Yb +0.98,+0.99 Os +0.56,+0.40,+0.15

The primitive cell to which the supercells and wavevectors below refer, and its spins, polymorph S8
a =   8.1443   0.0604   0.0084  (Å; length 8.145)
b =  -1.9752   7.9409   0.0359  (Å; length 8.183)
c =  -0.5530  -3.0783   8.1915  (Å; length 8.768)
element  fractional position   moment (μB)
Yb       0.0388 0.9986 0.0520  +0.99
Yb       0.4783 0.4386 0.9803  +0.99
Os       0.1597 0.7557 0.4049  +0.88
Os       0.5765 0.0419 0.4667  +0.46
Os       0.9595 0.4280 0.6606  -0.69

Collinear spin orders in r²SCAN+U, polymorph S8: the lowest 14 of 22, each against parallel spins in its own supercell (rows of the matrix on the primitive cell)
supercell    spins       above parallel (meV a primitive cell)  gap (eV)
110/020/001  uuuudddddu  -174.284                               1.28
101/011/002  uduudduddu  -174.196                               1.28
100/010/001  uudud       -174.110                               1.28
100/010/001  ududu       -173.951                               1.28
100/010/001  uuudu       -173.792                               1.28
100/011/002  uddduduuud  -140.765                               1.24
100/020/001  uddduduuud  -140.735                               1.23
100/011/002  uuuudddddu  -140.624                               1.24
101/010/002  ududududud  -140.624                               1.24
100/011/002  uuddudduud  -140.582                               1.24
200/010/001  ududududud  -140.564                               1.23
101/010/002  uududddudu  -140.522                               1.24
100/011/002  uduudduddu  -140.457                               1.24
101/010/002  uddudduudu  -140.447                               1.24

The order that is called the lowest from here on, polymorph S8
uuuudddddu in 110/020/001

Orders of polymorph S8 that are left out of that ranking and of the fit
supercell    spins       above parallel (meV a primitive cell)  why
100/010/001  uuudd       -47.562                                A shell's filling changed, in it or in its cell's parallel start.
101/011/002  uuduuddudd  64.652                                 A shell's filling changed, in it or in its cell's parallel start.
101/011/002  uddduduuud  184.999                                It lies far off the others' fit, as when an f shell's orbitals turn.
101/011/002  uuuddddduu  64.432                                 A shell's filling changed, in it or in its cell's parallel start.
101/011/002  uduuududdd  -48.493                                A shell's filling changed, in it or in its cell's parallel start.
101/010/002  uddddduuuu  -6.206                                 A shell's filling changed, in it or in its cell's parallel start.
101/011/002  ududdduduu  64.560                                 A shell's filling changed, in it or in its cell's parallel start.
100/011/002  uuduuddudd  -5.852                                 A shell's filling changed, in it or in its cell's parallel start.
100/011/002  uuuddddduu  -5.789                                 A shell's filling changed, in it or in its cell's parallel start.
101/010/002  uuddddduuu  -6.319                                 A shell's filling changed, in it or in its cell's parallel start.
100/010/001  uddud       -60.900                                It lies far off the others' fit, as when an f shell's orbitals turn.
101/010/002  uuuuuddddd  -6.231                                 A shell's filling changed, in it or in its cell's parallel start.
101/010/002  udduuduudd  -53.522                                It lies far off the others' fit, as when an f shell's orbitals turn.
101/010/002  uduuududdd  -6.359                                 A shell's filling changed, in it or in its cell's parallel start.
110/020/001  uuddudduud  -61.427                                It lies far off the others' fit, as when an f shell's orbitals turn.
100/010/002  uuududddud  -60.794                                It lies far off the others' fit, as when an f shell's orbitals turn.

Heisenberg fit, E = −Σ J s·s′ over pairs of unit spins within 7.0 Å, polymorph S8: 20 orders, rms energy 135.762 meV, rms miss of an order that is left out 0.502 meV
pair   distance (Å)  pairs a cell  J (meV)         error (meV)
Os–Os  3.54–3.72     2             -23.172         1.613
Os–Os  4.14–4.14     1             -3.263          3.224
Os–Os  5.75–5.89     2             not determined
Os–Os  6.15–6.15     1             0.008           0.085
Os–Os  6.57–6.57     1             -0.011          0.084
Os–Os  6.81–6.94     2             -9.970          1.612
Os–Yb  4.36–4.36     1             0.026           0.102
Os–Yb  4.69–4.89     3             -0.030          0.062
Os–Yb  4.96–5.05     2             -0.007          0.084
Os–Yb  5.23–5.39     3             -0.024          0.067
Os–Yb  5.54–5.61     2             -0.045          0.051
Os–Yb  5.75–5.78     2             0.005           0.081
Os–Yb  5.98–6.07     2             -0.027          0.073
Os–Yb  6.25–6.32     2             0.041           0.103
Os–Yb  6.96–7.00     3             0.026           0.053
Yb–Yb  4.68–4.68     1             0.063           0.089
Yb–Yb  5.50–5.50     1             0.091           0.072
Yb–Yb  6.35–6.35     1             -0.083          0.065
Yb–Yb  6.56–6.56     1             not determined

Classical Monte Carlo on the fitted couplings, without anisotropy, polymorph S8. Those that aren't determined keep the damped fit's own values. The order parameter m is the root of the spins' share in their strongest wavevector, and the other columns are the largest cell's. χ is from the net moment's mean square with nothing subtracted, so in a cell with a net moment it grows with the cell
T (K)  m, 320 spins  m, 1080 spins  m, 4000 spins  C (k_B a spin)  χ (μB/T a spin)  net moment / saturation  wavevector
6.74   0.381         0.290          0.299          0.65            0.0128           0.011                    0.1 0.8 0.5
8.95   0.378         0.275          0.299          0.63            0.0105           0.012                    0.1 0.8 0.5
11.1   0.403         0.307          0.292          0.73            0.00855          0.012                    0.1 0.8 0.625
14.7   0.359         0.303          0.309          0.58            0.00761          0.013                    0.1 0.8 0.875
19.5   0.370         0.278          0.281          0.77            0.00684          0.014                    0.1 0.8 0.75
24.1   0.368         0.267          0.267          0.79            0.00835          0.017                    0.1 0.8 0.25
32     0.359         0.289          0.174          0.67            0.0167           0.028                    0 0 0.25
42.4   0.358         0.263          0.167          0.59            0.0119           0.028                    0 0 0.375

Peaks in that Monte Carlo, polymorph S8
spins  peak of m's variance (K)  maximum of smoothed C (K)  its height (k_B a spin)
320    27.99                     29.8                       0.73
1080   32.16                     25.9                       0.76
4000   20.62                     2 (the coldest run)        0.87
peak of m's variance for 8 sets of couplings drawn from the fit's errors, each cooled through half as many temperatures, 320 spins (K): 44.32, 20.73, 29.0, 16.06, 65.44, 29.71, 21.12, 34.13
their standard deviation (K): 15.97
m at the lowest temperature (2 K), from the smallest cell to the largest: 0.405, 0.289, 0.295
the largest cell's strongest wavevector at the 20 temperatures below the peak: 0.1 0.8 0.5 at 7; 0.1 0.8 0.875 at 3; 0.1 0.8 0.625 at 3; 0.1 0.8 0.75 at 2; others at 5
its highest m there: 0.366, too low to establish an order with one wavevector

The lowest order after its own relaxation in r²SCAN+U+D4, polymorph S8. A supercell has its own k-mesh, so this energy doesn't compare with the primitive cell's
state         atoms  volume (Å³ an atom)  space group  E (eV)        gap (eV)  moments (μB)
lowest order  74     14.436               P1           -165363.0671  1.295     O |m| 0.00 to 0.34 S |m| 0.00 to 0.31 Yb +0.99,+0.99,-0.99,-0.99 Os +0.85,+0.40,-1.06,-0.85,-0.40,+1.06



Our DFT code, the lowest of the runs with spin–orbit coupling, polymorph S8. Fully relativistic potentials give this energy a zero of its own.
r²SCAN+U gives a shell that isn't half full too little orbital moment, in an f shell by several times, so its orbital and total moments here are unreliable
Magnetization: |M| = 0.0000 μB,  M = (-0.0000, -0.0000, +0.0000) μB
E sigma→0 (E₀):  -165108.565899 eV
--- Hubbard shell moments (per corrected site; Tr N in electrons; μ in μ_B) ---
  shell 0 (Yb): Tr N=12.9803  μ_S=(+0.0662, -0.7991, +0.4030)  μ_L=(+0.0508, -0.5357, +0.2729)  μ=(+0.1170, -1.3348, +0.6760)
  shell 1 (Yb): Tr N=12.9791  μ_S=(+0.0663, -0.8016, +0.4039)  μ_L=(+0.0540, -0.5537, +0.2857)  μ=(+0.1203, -1.3553, +0.6896)
  shell 2 (Os): Tr N=6.0244  μ_S=(+0.1166, -1.2811, +0.6495)  μ_L=(+0.0091, -0.0030, -0.0040)  μ=(+0.1257, -1.2841, +0.6456)
  shell 3 (Os): Tr N=6.2423  μ_S=(+0.0450, -0.5619, +0.2816)  μ_L=(-0.0305, -0.1866, -0.0353)  μ=(+0.0145, -0.7485, +0.2464)
  shell 4 (Os): Tr N=6.5224  μ_S=(-0.1159, +1.3471, -0.6728)  μ_L=(-0.0003, +0.1709, -0.0382)  μ=(-0.1162, +1.5180, -0.7110)
  (the other shells' lines are left out)

Our DFT code, high-frequency dielectric tensor by linear response in HSE06, polymorph S8, and the hybrid's share of exact exchange
  5.449    3.058    0.036
  3.059    7.119    0.138
  0.036    0.138    3.186
3 / trace = 3 / 15.753 = 0.19
Our DFT code warned that the k-mesh looks too coarse for this response.

On the structure relaxed in r2SCAN+EpsX+D4, polymorph S8 (74 atoms, P1, 14.205 Å³ an atom). The gaps are between the points of a coarse k-mesh, and so are upper limits
method and order                E (eV)         gap (eV)  net moment (μB)  moments (μB)
r2SCAN+EpsX+D4, lowest order    -165333.79099  1.921     0.0              O |m| 0.00 to 0.39 S |m| 0.00 to 0.30 Yb +0.99,+0.99,-0.99,-0.99 Os +0.86,+0.25,-0.92,-0.86,-0.25,+0.92
r2SCAN+EpsX+D4, parallel spins  -165333.79095  1.904     12.0             O |m| 0.00 to 0.39 S |m| 0.00 to 0.30 Yb +0.99,+0.99,+0.99,+0.99 Os +0.86,-0.25,+0.92,+0.86,-0.25,+0.92
HSE06+D4, lowest order          -165151.17646  1.327     0.0              O |m| 0.00 to 0.39 S |m| 0.00 to 0.29 Yb +0.98,+0.98,-0.98,-0.98 Os +0.85,+0.20,-0.89,-0.85,-0.20,+0.89
the run started with parallel spins ended with some of them reversed

The lowest order's own cell after that relaxation, and its moments over 0.3 μB, polymorph S8
a =  -0.5394  -3.0647   8.2246  (Å; length 8.794)
b =   6.1302   7.9550   0.0480  (Å; length 10.043)
c = -10.0224   7.8090   0.0036  (Å; length 12.705)
element  fractional position   moment (μB)
O        0.4639 0.6171 0.2253  +0.39
S        0.6139 0.3958 0.2614  +0.30
Yb       0.0499 0.0172 0.9778  +0.99
Yb       0.9822 0.4558 0.9772  +0.99
Os       0.4059 0.4596 0.2976  +0.86
Os       0.6546 0.6926 0.7379  -0.92
O        0.4639 0.1171 0.7253  -0.39
S        0.6139 0.8958 0.7614  -0.30
Yb       0.0499 0.5172 0.4778  -0.99
Yb       0.9822 0.9558 0.4772  -0.99
Os       0.4059 0.9596 0.7976  -0.86
Os       0.6546 0.1926 0.2379  +0.92

### Limits

An order is the lowest only among the collinear ones that were tried, and on the one state of the open shells that they started from. Any temperature is for classical spins with fitted couplings. For an open f shell that isn't half filled, those leave out the shell's large anisotropy, and the temperature is no prediction.

## Charges and bonding of Yb2Os3S8O24 in polymorph S8

It is one ordered structure, in space group P1.

Bader's analysis divides space at the surfaces across which the electron density has no gradient, so that each nucleus has a basin. The basins were found in the density of all electrons, rebuilt from the projector-augmented waves, with the weights of Yu and Trinkle in critic2. The smooth valence density was then added up in them, since a grid can't resolve the cusps at the nuclei.

The cell has 37 atoms, and these vectors in Å, which fix the axes x, y and z and all fractional coordinates: a₁ = (8.1423, 0.0094, 0.0053); a₂ = (-2.0245, 7.9379, 0.0010); a₃ = (-0.5367, -3.1058, 8.2204). The density is that of r²SCAN+rVV10 in VASP at 600 eV, on a 3×3×3 mesh of k-points, and is tabulated on a grid of 120×120×128 points. A Hubbard U − J of 5.7 eV on the f shell of Yb and 1.4 eV on the d shell of Os is added, as calculated in VASP for this composition (for Yb chosen within the range tried to match HSE06's gap; for Os chosen within the range tried to match half of HSE06's gap), and the structure is kept as it was relaxed, without a U and with the relaxation's own spins. That relaxation ended with no gap. The spins were started in the lowest collinear order that a search with its own U found for this cell, but didn't keep to that. In μB, within spheres, the atoms that began with a moment ended with these: Yb +0.99, +0.99; Os -0.74, +0.15, -0.09. No other start was run here, so this need not be the lowest state.

```
       N       E                     dE             d eps       ncg     rms          rms(c)
DAV:   1    -0.481630315980E+03   -0.48163E+03   -0.42342E-04 17448   0.878E-02    0.146E-01
DAV:   2    -0.481630317679E+03   -0.16985E-05   -0.24310E-05 10491   0.326E-02    0.133E-01
DAV:   3    -0.481630319572E+03   -0.18937E-05   -0.41917E-06  8232   0.580E-02    0.804E-02
DAV:   4    -0.481630323495E+03   -0.39223E-05   -0.73785E-06  8340   0.645E-02    0.350E-02
DAV:   5    -0.481630322549E+03    0.94576E-06   -0.50771E-06  8007   0.226E-02
   1 F= -.48163032E+03 E0= -.48163024E+03  d E =-.155686E-03  mag=    -0.0000
```

This is critic2's table, with the atoms in order of atomic number. Volumes are in bohr³, each of 0.14818 Å³. The last column has the valence electrons in each basin, and the columns cp, ncp and mult, which label the sites, aren't used. Nor are Pop and Lap, the sums of the whole density and its Laplacian, which the cusps spoil.

```
* Integrated atomic properties
# Integrable properties 1 to 4
# Id   cp   ncp   Name  Z   mult     Volume            Pop             Lap          electrons
  1    1    1      O    8   --   1.00659525E+02  9.22629225E+00 -1.37652298E+00  7.24829561E+00
  2    2    2      O    8   --   1.31599753E+02  9.34042142E+00 -4.11085023E+00  7.32263574E+00
  3    3    3      O    8   --   1.01062861E+02  9.27104760E+00  9.45983645E-01  7.27742537E+00
  4    4    4      O    8   --   1.28151207E+02  9.36664345E+00  6.34073879E+00  7.34900477E+00
  5    5    5      O    8   --   1.08628964E+02  9.31454927E+00  1.78521491E-01  7.35064480E+00
  6    6    6      O    8   --   9.56914408E+01  9.34562207E+00 -3.62987735E-01  7.36563773E+00
  7    7    7      O    8   --   1.15572153E+02  9.33286917E+00  4.21436309E-01  7.36306495E+00
  8    8    8      O    8   --   1.06030121E+02  9.30872857E+00  1.25883506E+00  7.33721473E+00
  9    9    9      O    8   --   1.02266306E+02  9.43264348E+00 -3.19699021E-03  7.27578308E+00
  10   10   10     O    8   --   1.08283790E+02  9.35237033E+00  9.01278585E-02  7.34475492E+00
  11   11   11     O    8   --   1.03315289E+02  9.25247759E+00  5.53943450E-02  7.27171428E+00
  12   12   12     O    8   --   1.03389300E+02  9.30865099E+00  2.83381919E+00  7.27644126E+00
  13   13   13     O    8   --   9.86043657E+01  9.26308996E+00 -5.80549458E-01  7.27650563E+00
  14   14   14     O    8   --   9.16027269E+01  9.21037418E+00 -1.75891628E+00  7.23204164E+00
  15   15   15     O    8   --   9.37116677E+01  8.86325522E+00  1.97517566E-01  6.87470568E+00
  16   16   16     O    8   --   1.21218181E+02  9.33563406E+00 -1.86979886E-01  7.36802348E+00
  17   17   17     O    8   --   1.25167538E+02  9.33445951E+00 -9.02825462E-01  7.36091680E+00
  18   18   18     O    8   --   9.61982649E+01  9.24895728E+00 -1.74428903E-01  7.25215236E+00
  19   19   19     O    8   --   1.27895460E+02  9.36791357E+00 -1.86326328E+00  7.37700266E+00
  20   20   20     O    8   --   9.71932156E+01  9.41183695E+00 -1.08875416E-01  7.36937446E+00
  21   21   21     O    8   --   9.61478848E+01  9.32962180E+00 -4.35808919E-01  7.36430857E+00
  22   22   22     O    8   --   1.45143000E+02  9.27265221E+00  5.22758652E-01  7.28578913E+00
  23   23   23     O    8   --   1.00927651E+02  9.37178160E+00 -1.65075105E+00  7.35573040E+00
  24   24   24     O    8   --   8.53081249E+01  9.30159677E+00  9.99230665E-01  7.31209899E+00
  25   25   25     S    16  --   2.38364906E+01  1.17285915E+01  6.12981344E-02  2.06837756E+00
  26   26   26     S    16  --   2.66003637E+01  1.20736212E+01 -9.37407964E-01  2.14534808E+00
  27   27   27     S    16  --   4.38551487E+01  1.27686620E+01 -3.34458306E-01  3.13772317E+00
  28   28   28     S    16  --   2.58741660E+01  1.20720780E+01  7.56251197E-01  2.15870117E+00
  29   29   29     S    16  --   2.58043742E+01  1.17617702E+01  1.66473676E-01  2.09034571E+00
  30   30   30     S    16  --   2.50018511E+01  1.49387260E+01  3.22723730E+00  2.12802503E+00
  31   31   31     S    16  --   1.84953411E+02  1.65522489E+01 -1.41622141E+00  6.24909692E+00
  32   32   32     S    16  --   1.81971129E+02  1.59175849E+01  1.73554542E-02  6.20937766E+00
  33   33   33     Yb   70  --   8.96501382E+01  7.06815372E+01 -6.25106380E+00  2.16827092E+01
  34   34   34     Yb   70  --   8.67821779E+01  6.55581094E+01  5.40659364E+00  2.16512024E+01
  35   35   35     Os   76  --   8.45892786E+01  6.92248513E+01 -2.12278728E-01  1.40947602E+01
  36   36   36     Os   76  --   8.91418487E+01  6.97043096E+01 -1.23685617E+00  1.42674960E+01
  37   37   37     Os   76  --   1.15248339E+02  7.06511131E+01  4.24669984E-01  1.49055686E+01
------------------------------------------------------------------------------------------------
  Sum                            3.58707751E+03  6.76796693E+02 -5.87052629E-12  2.87999999E+02
```

critic2 took 3.9 s, reading the grids included, with 16 threads (AMD EPYC).

The basins hold 288.000 of the cell's 288 valence electrons, and fill 531.55 of its 531.55 Å³. An atom's charge is the valence count that the calculation gives it, less the electrons N in its basin. Its radius is that of a sphere of the basin's volume.

The moments are sums of VASP's spin density in soft-edged spheres round the atoms, as large as can be without overlapping (radii O 0.65 Å, Yb 0.99 Å, Os 0.83 Å). They miss the spin between the spheres, so they can lie below VASP's projected moments.

| Site | Atoms | Fractional position | Valence | N | Charge (e) | Volume (Å³) | Radius (Å) | Moment in a sphere (μB) |
| --- | --- | --- | --- | --- | --- | --- | --- | --- |
| Yb1 | 1 | 0.041 0.001 0.053 | 24 | 21.683 | +2.317 | 13.28 | 1.47 | +0.99 |
| Yb2 | 1 | 0.476 0.437 0.979 | 24 | 21.651 | +2.349 | 12.86 | 1.45 | +0.99 |
| Os1 | 1 | 0.155 0.753 0.405 | 16 | 14.095 | +1.905 | 12.53 | 1.44 | -0.74 |
| Os2 | 1 | 0.578 0.038 0.470 | 16 | 14.268 | +1.732 | 13.21 | 1.47 | +0.15 |
| Os3 | 1 | 0.962 0.422 0.656 | 16 | 14.906 | +1.094 | 17.08 | 1.60 | -0.09 |
| S1 | 1 | 0.796 0.800 0.284 | 6 | 2.068 | +3.932 | 3.53 | 0.94 | 0.00 |
| S2 | 1 | 0.340 0.855 0.107 | 6 | 2.145 | +3.855 | 3.94 | 0.98 | 0.00 |
| S3 | 1 | 0.787 0.602 0.753 | 6 | 3.138 | +2.862 | 6.50 | 1.16 | 0.00 |
| S4 | 1 | 0.234 0.384 0.207 | 6 | 2.159 | +3.841 | 3.83 | 0.97 | 0.00 |
| S5 | 1 | 0.760 0.181 0.863 | 6 | 2.090 | +3.910 | 3.82 | 0.97 | 0.00 |
| S6 | 1 | 0.266 0.166 0.617 | 6 | 2.128 | +3.872 | 3.70 | 0.96 | 0.00 |
| S7 | 1 | 0.119 0.617 0.578 | 6 | 6.249 | -0.249 | 27.41 | 1.87 | -0.02 |
| S8 | 1 | 0.768 0.263 0.441 | 6 | 6.209 | -0.209 | 26.97 | 1.86 | -0.03 |
| O1 | 1 | 0.123 0.994 0.542 | 6 | 7.248 | -1.248 | 14.92 | 1.53 | -0.01 |
| O2 | 1 | 0.418 0.466 0.255 | 6 | 7.323 | -1.323 | 19.50 | 1.67 | 0.00 |
| O3 | 1 | 0.645 0.067 0.709 | 6 | 7.277 | -1.277 | 14.98 | 1.53 | 0.00 |
| O4 | 1 | 0.299 0.943 0.995 | 6 | 7.349 | -1.349 | 18.99 | 1.66 | 0.00 |
| O5 | 1 | 0.903 0.721 0.911 | 6 | 7.351 | -1.351 | 16.10 | 1.57 | -0.01 |
| O6 | 1 | 0.898 0.952 0.248 | 6 | 7.366 | -1.366 | 14.18 | 1.50 | 0.00 |
| O7 | 1 | 0.628 0.499 0.792 | 6 | 7.363 | -1.363 | 17.13 | 1.60 | 0.00 |
| O8 | 1 | 0.155 0.260 0.287 | 6 | 7.337 | -1.337 | 15.71 | 1.55 | 0.00 |
| O9 | 1 | 0.908 0.308 0.827 | 6 | 7.276 | -1.276 | 15.15 | 1.54 | 0.00 |
| O10 | 1 | 0.188 0.315 0.649 | 6 | 7.345 | -1.345 | 16.05 | 1.56 | -0.01 |
| O11 | 1 | 0.902 0.687 0.319 | 6 | 7.272 | -1.272 | 15.31 | 1.54 | -0.03 |
| O12 | 1 | 0.502 0.968 0.217 | 6 | 7.276 | -1.276 | 15.32 | 1.54 | 0.00 |
| O13 | 1 | 0.390 0.179 0.501 | 6 | 7.277 | -1.277 | 14.61 | 1.52 | 0.00 |
| O14 | 1 | 0.728 0.872 0.438 | 6 | 7.232 | -1.232 | 13.57 | 1.48 | +0.01 |
| O15 | 1 | 0.389 0.838 0.460 | 6 | 6.875 | -0.875 | 13.89 | 1.49 | -0.26 |
| O16 | 1 | 0.345 0.672 0.020 | 6 | 7.368 | -1.368 | 17.96 | 1.62 | 0.00 |
| O17 | 1 | 0.671 0.283 0.981 | 6 | 7.361 | -1.361 | 18.55 | 1.64 | 0.00 |
| O18 | 1 | 0.140 0.524 0.223 | 6 | 7.252 | -1.252 | 14.26 | 1.50 | -0.01 |
| O19 | 1 | 0.832 0.070 0.932 | 6 | 7.377 | -1.377 | 18.95 | 1.65 | 0.00 |
| O20 | 1 | 0.664 0.683 0.149 | 6 | 7.369 | -1.369 | 14.40 | 1.51 | 0.00 |
| O21 | 1 | 0.203 0.279 0.028 | 6 | 7.364 | -1.364 | 14.25 | 1.50 | 0.00 |
| O22 | 1 | 0.752 0.700 0.652 | 6 | 7.286 | -1.286 | 21.51 | 1.73 | 0.00 |
| O23 | 1 | 0.351 0.169 0.769 | 6 | 7.356 | -1.356 | 14.96 | 1.53 | 0.00 |
| O24 | 1 | 0.191 0.855 0.205 | 6 | 7.312 | -1.312 | 12.64 | 1.45 | -0.01 |

For an error bar the charges were found again in r²SCAN+U with lighter settings: 500 eV, a 2×2×1 mesh, a grid of 96×100×108 points and no rVV10.

```
* Integrated atomic properties
# Integrable properties 1 to 4
# Id   cp   ncp   Name  Z   mult     Volume            Pop             Lap          electrons
  1    1    1      O    8   --   1.00404373E+02  9.19127055E+00  1.33463777E-02  7.24177063E+00
  2    2    2      O    8   --   1.30904652E+02  9.28006733E+00  2.74171742E+00  7.31242347E+00
  3    3    3      O    8   --   1.01237417E+02  9.27284713E+00 -6.61712816E-01  7.27073574E+00
  4    4    4      O    8   --   1.28386604E+02  9.27651855E+00 -3.21226303E+00  7.34192240E+00
  5    5    5      O    8   --   1.08639307E+02  9.29990097E+00  2.32581279E-01  7.34456797E+00
  6    6    6      O    8   --   9.54896605E+01  9.36845247E+00  1.81262766E+00  7.35646330E+00
  7    7    7      O    8   --   1.15092020E+02  9.29875058E+00 -1.43195656E+00  7.35430739E+00
  8    8    8      O    8   --   1.06510140E+02  9.67889127E+00  1.83629716E-01  7.33174514E+00
  9    9    9      O    8   --   1.02224805E+02  9.24862650E+00 -1.43657138E-01  7.26839862E+00
  10   10   10     O    8   --   1.08192387E+02  9.34964719E+00 -8.59708317E-01  7.33645955E+00
  11   11   11     O    8   --   1.02923820E+02  9.18629967E+00 -8.71266995E-01  7.26181407E+00
  12   12   12     O    8   --   1.03237443E+02  9.22420809E+00 -1.12093223E+00  7.26826525E+00
  13   13   13     O    8   --   9.85426451E+01  9.25140551E+00  7.66114733E-01  7.26946929E+00
  14   14   14     O    8   --   9.14110372E+01  9.30828569E+00 -1.42176485E+00  7.22485755E+00
  15   15   15     O    8   --   9.34680170E+01  8.83462196E+00  2.22972317E-01  6.87058016E+00
  16   16   16     O    8   --   1.21168129E+02  9.48616271E+00 -1.77475204E+00  7.35999363E+00
  17   17   17     O    8   --   1.25095089E+02  9.34170279E+00  2.18692520E+00  7.35223227E+00
  18   18   18     O    8   --   9.63912442E+01  9.19992487E+00  1.66919777E+00  7.24623519E+00
  19   19   19     O    8   --   1.27858706E+02  9.41613655E+00  3.37126941E+00  7.36887676E+00
  20   20   20     O    8   --   9.68699602E+01  9.38164167E+00  5.85233553E-02  7.35900233E+00
  21   21   21     O    8   --   9.60965353E+01  9.34303283E+00 -3.75531086E-01  7.35886406E+00
  22   22   22     O    8   --   1.45278854E+02  9.26850456E+00  1.23691377E+00  7.27857378E+00
  23   23   23     O    8   --   1.01172431E+02  9.40892484E+00 -2.21691629E-01  7.34853404E+00
  24   24   24     O    8   --   8.52540829E+01  9.27179915E+00 -1.60271183E+00  7.30643505E+00
  25   25   25     S    16  --   2.42228235E+01  1.15285793E+01 -2.58352196E-01  2.10192671E+00
  26   26   26     S    16  --   2.69406675E+01  1.15204544E+01 -6.15593128E-01  2.17780962E+00
  27   27   27     S    16  --   4.40989853E+01  1.25836727E+01 -1.21074943E+00  3.15915012E+00
  28   28   28     S    16  --   2.62997232E+01  1.15750570E+01 -4.76594836E-01  2.19113214E+00
  29   29   29     S    16  --   2.61368747E+01  1.42828539E+01 -1.27372541E+00  2.12168673E+00
  30   30   30     S    16  --   2.53409216E+01  1.15866767E+01  2.58500069E-01  2.16107991E+00
  31   31   31     S    16  --   1.84730168E+02  1.55369371E+01  3.72147123E-01  6.24169162E+00
  32   32   32     S    16  --   1.81711278E+02  1.56261389E+01  3.60525819E-01  6.20836326E+00
  33   33   33     Yb   70  --   8.95801251E+01  7.17910073E+01 -3.04139668E+00  2.16818814E+01
  34   34   34     Yb   70  --   8.68284760E+01  6.82924998E+01  1.43214688E+00  2.16503655E+01
  35   35   35     Os   76  --   8.47674127E+01  6.98346740E+01  1.11224461E+00  1.41018921E+01
  36   36   36     Os   76  --   8.92126120E+01  6.89728509E+01  1.56502969E+00  1.42710864E+01
  37   37   37     Os   76  --   1.15019010E+02  7.31958534E+01  9.89409744E-01  1.48992482E+01
  38    --   --    ??   --  --   3.39071250E-01  1.53454568E-04 -1.14627414E-02  1.53434855E-04
------------------------------------------------------------------------------------------------
  Sum                            3.58707751E+03  6.79515032E+02  9.18988149E-12  2.87999995E+02
```

critic2 took 4.2 s, reading the grids included, with 16 threads (AMD EPYC).

Then they were found with those settings in the hybrid HSE06, with no U.

```
       N       E                     dE             d eps       ncg     rms          rms(c)
DAV:   1    -0.312829225608E+03   -0.31283E+03   -0.45944E+00  3588   0.263E+01    0.254E+01
DAV:   2    -0.312949424938E+03   -0.12020E+00   -0.10093E+00  3992   0.565E+00    0.258E+01
DAV:   3    -0.312966513395E+03   -0.17088E-01   -0.20036E-01  4700   0.272E+00    0.209E+01
DAV:   4    -0.312965960054E+03    0.55334E-03   -0.26570E-02  4076   0.163E+00    0.157E+01
DAV:   5    -0.312964271024E+03    0.16890E-02   -0.64802E-03  2800   0.959E-01    0.117E+01
DAV:   6    -0.312963749807E+03    0.52122E-03   -0.58985E-03  2808   0.452E-01    0.878E+00
DAV:   7    -0.312963551936E+03    0.19787E-03   -0.16788E-03  1808   0.364E-01    0.653E+00
DAV:   8    -0.312963485907E+03    0.66030E-04   -0.96599E-04  1488   0.299E-01    0.487E+00
DAV:   9    -0.312963504376E+03   -0.18469E-04   -0.87954E-04  1456   0.288E-01    0.363E+00
DAV:  10    -0.312963601668E+03   -0.97292E-04   -0.11246E-03  1580   0.301E-01    0.268E+00
DAV:  11    -0.312963699577E+03   -0.97909E-04   -0.68811E-04  1396   0.340E-01    0.198E+00
DAV:  12    -0.312963817385E+03   -0.11781E-03   -0.77838E-04  1388   0.249E-01    0.146E+00
DAV:  13    -0.312963923143E+03   -0.10576E-03   -0.55790E-04  1344   0.247E-01    0.107E+00
DAV:  14    -0.312964010180E+03   -0.87037E-04   -0.41378E-04  1320   0.275E-01
   1 F= -.31296401E+03 E0= -.31296401E+03  d E =-.358111E-10  mag=    -0.0000
```

```
* Integrated atomic properties
# Integrable properties 1 to 4
# Id   cp   ncp   Name  Z   mult     Volume            Pop             Lap          electrons
  1    1    1      O    8   --   1.00691979E+02  9.19816592E+00  9.95380639E-01  7.24870393E+00
  2    2    2      O    8   --   1.31509746E+02  9.28758787E+00  2.81945445E+00  7.32011203E+00
  3    3    3      O    8   --   1.01226575E+02  9.27732124E+00 -4.57874166E-01  7.27487677E+00
  4    4    4      O    8   --   1.28713624E+02  9.28318510E+00 -3.02649108E+00  7.34864347E+00
  5    5    5      O    8   --   1.08881120E+02  9.31129113E+00  3.05107508E-01  7.35579822E+00
  6    6    6      O    8   --   9.56141150E+01  9.37598033E+00  1.68534768E+00  7.36396347E+00
  7    7    7      O    8   --   1.15265950E+02  9.30850090E+00 -1.28554170E+00  7.36377739E+00
  8    8    8      O    8   --   1.06654407E+02  9.68570168E+00 -3.41631071E-03  7.33893268E+00
  9    9    9      O    8   --   1.02478193E+02  9.25778947E+00 -5.68736047E-02  7.27720753E+00
  10   10   10     O    8   --   1.08235897E+02  9.35555720E+00 -6.61282636E-01  7.34231037E+00
  11   11   11     O    8   --   1.03032087E+02  9.19363442E+00 -8.35414202E-01  7.26888317E+00
  12   12   12     O    8   --   1.03355207E+02  9.22846344E+00 -1.47657187E+00  7.27241019E+00
  13   13   13     O    8   --   9.85245069E+01  9.25698202E+00  5.97237804E-01  7.27490283E+00
  14   14   14     O    8   --   9.13456818E+01  9.31390173E+00 -1.40518469E+00  7.23028441E+00
  15   15   15     O    8   --   9.31973683E+01  8.82913626E+00  1.71948727E-01  6.86552256E+00
  16   16   16     O    8   --   1.21487702E+02  9.49224194E+00 -1.52935251E+00  7.36623625E+00
  17   17   17     O    8   --   1.25310835E+02  9.34864385E+00  2.24488699E+00  7.35903931E+00
  18   18   18     O    8   --   9.64860960E+01  9.20635029E+00  1.60006749E+00  7.25271706E+00
  19   19   19     O    8   --   1.27989456E+02  9.42184562E+00  2.57381458E+00  7.37447356E+00
  20   20   20     O    8   --   9.68453787E+01  9.38699018E+00  5.04372074E-02  7.36425967E+00
  21   21   21     O    8   --   9.60874220E+01  9.34922576E+00 -5.64180325E-01  7.36516432E+00
  22   22   22     O    8   --   1.45821889E+02  9.28013894E+00  1.16918371E+00  7.28978956E+00
  23   23   23     O    8   --   1.01196863E+02  9.41405639E+00 -7.52856022E-02  7.35366862E+00
  24   24   24     O    8   --   8.52504545E+01  9.27793160E+00 -1.55182716E+00  7.31253534E+00
  25   25   25     S    16  --   2.39854861E+01  1.15196593E+01 -2.58464622E-01  2.09308149E+00
  26   26   26     S    16  --   2.65998443E+01  1.15089743E+01 -6.19153588E-01  2.16643723E+00
  27   27   27     S    16  --   4.36670868E+01  1.25686981E+01 -1.20468587E+00  3.14411917E+00
  28   28   28     S    16  --   2.59615559E+01  1.15632110E+01 -4.92397632E-01  2.17945711E+00
  29   29   29     S    16  --   2.58394387E+01  1.42734869E+01 -1.28332716E+00  2.11245568E+00
  30   30   30     S    16  --   2.50656558E+01  1.15756812E+01  2.56398351E-01  2.15015930E+00
  31   31   31     S    16  --   1.83295916E+02  1.54956775E+01  7.58894974E-01  6.20029954E+00
  32   32   32     S    16  --   1.80070346E+02  1.55822322E+01  2.77287463E-01  6.16484326E+00
  33   33   33     Yb   70  --   8.93368058E+01  7.17645471E+01 -3.14634146E+00  2.16563616E+01
  34   34   34     Yb   70  --   8.65179984E+01  6.82666285E+01  1.23767609E+00  2.16251145E+01
  35   35   35     Os   76  --   8.54408589E+01  6.98402891E+01  1.02435707E+00  1.41074469E+01
  36   36   36     Os   76  --   8.98804259E+01  6.89882644E+01  1.39535008E+00  1.42866771E+01
  37   37   37     Os   76  --   1.15804801E+02  7.32265345E+01  8.00607849E-01  1.49291579E+01
  38    --   --    ??   --  --   4.08736638E-01  1.70273006E-04 -2.97724698E-02  1.71288885E-04
------------------------------------------------------------------------------------------------
  Sum                            3.58707751E+03  6.79514678E+02  4.76606948E-12  2.87999995E+02
```

The error bar is the root of the sum of the squares of the two changes in each element's mean. It covers the settings and the choice between these two functionals, and not the choice of how to divide space.

| Element | First run (e) | Lighter settings (e) | HSE06 (e) | ± |
| --- | --- | --- | --- | --- |
| Yb | +2.333 | +2.334 | +2.359 | 0.025 |
| Os | +1.577 | +1.576 | +1.559 | 0.017 |
| S | +2.727 | +2.705 | +2.724 | 0.029 |
| O | -1.300 | -1.293 | -1.299 | 0.010 |

Hirshfeld's rule divides space otherwise. It shares the density at each point among the atoms in proportion to their free, neutral densities, and usually gives smaller charges. Here it was applied to the smooth valence density of the first run.

```
* Integrated atomic properties
# Integrable properties 1 to 4
# Id   cp   ncp   Name  Z   mult     Volume            Pop             Lap          electrons
  1    1    1      O    8   --   6.72833586E+01  8.18456785E+00 -2.19623897E+00  6.19669363E+00
  2    2    2      O    8   --   8.77706072E+01  8.25978872E+00 -2.02795516E+00  6.23342575E+00
  3    3    3      O    8   --   6.85331594E+01  8.18887095E+00 -2.22629706E+00  6.18462523E+00
  4    4    4      O    8   --   8.21586006E+01  8.28382353E+00 -2.10806212E+00  6.25842703E+00
  5    5    5      O    8   --   6.77538139E+01  8.26528397E+00 -2.27679161E+00  6.29486364E+00
  6    6    6      O    8   --   6.34385562E+01  8.24603653E+00 -2.20725437E+00  6.25820984E+00
  7    7    7      O    8   --   7.12987604E+01  8.26353038E+00 -2.25222502E+00  6.28664617E+00
  8    8    8      O    8   --   7.11381792E+01  8.22081695E+00 -2.08179293E+00  6.24129184E+00
  9    9    9      O    8   --   6.66066114E+01  8.36715865E+00 -2.30788449E+00  6.20021094E+00
  10   10   10     O    8   --   6.81238463E+01  8.22600285E+00 -2.27817067E+00  6.20860263E+00
  11   11   11     O    8   --   6.96335567E+01  8.17629582E+00 -2.23701741E+00  6.18519034E+00
  12   12   12     O    8   --   6.85860352E+01  8.23846798E+00 -2.24552563E+00  6.19632214E+00
  13   13   13     O    8   --   6.88590480E+01  8.19413520E+00 -2.14149002E+00  6.19786305E+00
  14   14   14     O    8   --   6.53716919E+01  8.15699251E+00 -2.13198685E+00  6.16804280E+00
  15   15   15     O    8   --   6.69019618E+01  8.20706468E+00 -1.77909629E+00  6.20825789E+00
  16   16   16     O    8   --   7.40462686E+01  8.23203372E+00 -2.20072293E+00  6.25616526E+00
  17   17   17     O    8   --   7.90210694E+01  8.24312018E+00 -2.16373001E+00  6.26175954E+00
  18   18   18     O    8   --   6.57793347E+01  8.19264884E+00 -2.23970820E+00  6.18556660E+00
  19   19   19     O    8   --   7.59535350E+01  8.26268076E+00 -2.20463454E+00  6.26391501E+00
  20   20   20     O    8   --   6.41569778E+01  8.30476986E+00 -2.22085220E+00  6.25396271E+00
  21   21   21     O    8   --   6.34528864E+01  8.23232681E+00 -2.27647503E+00  6.26052628E+00
  22   22   22     O    8   --   9.80154856E+01  8.25173141E+00 -1.75306033E+00  6.25493293E+00
  23   23   23     O    8   --   6.79098510E+01  8.27735896E+00 -2.10723725E+00  6.25314039E+00
  24   24   24     O    8   --   5.63990580E+01  8.21687435E+00 -2.39573754E+00  6.21956670E+00
  25   25   25     S    16  --   9.88835304E+01  1.51141098E+01  5.76912431E+00  5.48935610E+00
  26   26   26     S    16  --   1.08553339E+02  1.54029277E+01  5.61301778E+00  5.50997743E+00
  27   27   27     S    16  --   1.12792310E+02  1.52338361E+01  4.42798182E+00  5.63002889E+00
  28   28   28     S    16  --   1.00946293E+02  1.54253216E+01  5.47642069E+00  5.54956829E+00
  29   29   29     S    16  --   1.14561729E+02  1.51259428E+01  5.75626306E+00  5.48948121E+00
  30   30   30     S    16  --   1.00817247E+02  1.82889172E+01  5.50776907E+00  5.51285732E+00
  31   31   31     S    16  --   1.62366424E+02  1.62719478E+01  4.84994779E-01  5.96879203E+00
  32   32   32     S    16  --   1.65884234E+02  1.56744750E+01  4.36050674E-01  5.96672735E+00
  33   33   33     Yb   70  --   2.25395412E+02  7.21788494E+01  4.84407674E+00  2.31675340E+01
  34   34   34     Yb   70  --   2.29321172E+02  6.70702281E+01  5.01600771E+00  2.31516506E+01
  35   35   35     Os   76  --   1.51225335E+02  7.06979948E+01  3.74030923E+00  1.55829593E+01
  36   36   36     Os   76  --   1.50982860E+02  7.11067117E+01  3.65197298E+00  1.56817619E+01
  37   37   37     Os   76  --   1.67155368E+02  7.15130493E+01  1.33595782E+00  1.57710960E+01
------------------------------------------------------------------------------------------------
  Sum                            3.58707751E+03  6.76796693E+02  1.65345959E-10  2.87999999E+02
```

critic2 took 7.5 s, reading the grids included, with 16 threads (AMD EPYC).

| Element | Valence | Mean N | Hirshfeld charge (e) | Bader charge (e) |
| --- | --- | --- | --- | --- |
| Yb | 24 | 23.160 | +0.840 | +2.333 |
| Os | 16 | 15.679 | +0.321 | +1.577 |
| S | 6 | 5.640 | +0.360 | +2.727 |
| O | 6 | 6.230 | -0.230 | -1.300 |

The nominal charges are oxidation states that were assumed with the composition, and not calculated, so they need not be this structure's. Against them the mean Bader charges are Yb +2.33 for +2 (117%), Os +1.58 for +4 (39%), S +2.73 for +4 (68%) and O -1.30 for -2 (65%).

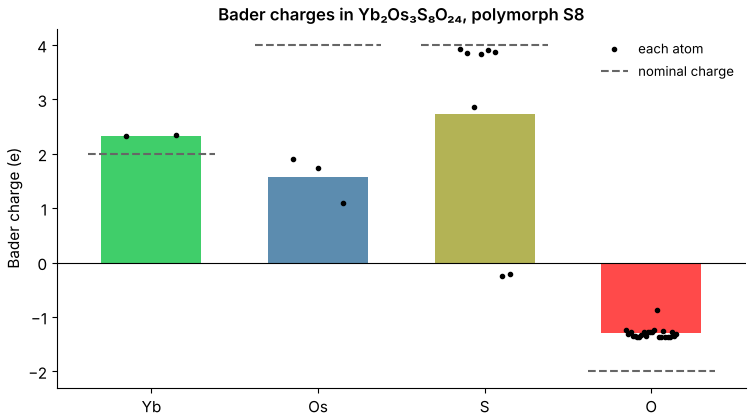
The Bader charge of each atom (dots) and each element's mean (bars), with the assumed nominal charges (dashed).

Neighbours are pairs with no third atom in the sphere that they span, and within 1.2 times either atom's nearest distance, with each distance scaled by the two covalent radii. A contact with under a fifth of the density of the densest one between the same elements is left out, as is one whose line dips twice. Along each pair's straight line the density of all electrons was interpolated, and its least value found. That lies close to the bond critical point of an unbent bond. It is low where closed shells touch, and higher where electrons are shared. Its place divides the distance into two radii.

| Pair | Distance (Å) | In the cell | Least density (e/Å³) | First radius (Å) | Second radius (Å) |
| --- | --- | --- | --- | --- | --- |
| S3–O22 | 1.433 | 1 | 2.259 | 0.57 | 0.86 |
| S1–O20 | 1.441 | 1 | 2.207 | 0.58 | 0.86 |
| S4–O2 | 1.452 | 1 | 2.204 | 0.58 | 0.87 |
| S6–O23 | 1.455 | 1 | 2.176 | 0.58 | 0.87 |
| S2–O16 | 1.457 | 1 | 2.142 | 0.58 | 0.87 |
| S1–O6 | 1.459 | 1 | 2.141 | 0.58 | 0.88 |
| S5–O19 | 1.460 | 1 | 2.140 | 0.58 | 0.88 |
| S4–O8 | 1.461 | 1 | 2.166 | 0.58 | 0.88 |
| S5–O17 | 1.462 | 1 | 2.134 | 0.58 | 0.88 |
| S6–O10 | 1.464 | 1 | 2.114 | 0.59 | 0.88 |
| S2–O4 | 1.468 | 1 | 2.142 | 0.59 | 0.88 |
| S5–O3 | 1.474 | 1 | 2.066 | 0.59 | 0.88 |
| S2–O12 | 1.483 | 1 | 2.054 | 0.59 | 0.89 |
| S6–O13 | 1.487 | 1 | 2.056 | 0.59 | 0.89 |
| S3–O7 | 1.489 | 1 | 1.977 | 0.60 | 0.89 |
| S1–O14 | 1.491 | 1 | 2.049 | 0.60 | 0.89 |
| S1–O11 | 1.493 | 1 | 2.010 | 0.60 | 0.90 |
| S4–O21 | 1.497 | 1 | 2.026 | 0.60 | 0.90 |
| S3–O5 | 1.507 | 1 | 1.912 | 0.60 | 0.90 |
| S4–O18 | 1.508 | 1 | 1.956 | 0.60 | 0.90 |
| S5–O9 | 1.508 | 1 | 1.951 | 0.60 | 0.90 |
| S6–O1 | 1.510 | 1 | 1.955 | 0.60 | 0.91 |
| S2–O24 | 1.525 | 1 | 1.906 | 0.61 | 0.91 |
| Os3–S7 | 2.119 | 1 | 1.051 | 1.10 | 1.02 |
| Os1–S7 | 2.152 | 1 | 1.024 | 1.10 | 1.05 |
| Os3–S8 | 2.187 | 1 | 0.989 | 1.14 | 1.05 |
| Os2–S8 | 2.188 | 1 | 0.957 | 1.09 | 1.09 |
| Os3–S3 | 2.299 | 1 | 0.881 | 1.13 | 1.17 |
| Os1–O15 | 1.832 | 1 | 1.285 | 0.95 | 0.88 |
| Os2–O15 | 1.926 | 1 | 0.973 | 1.00 | 0.92 |
| Os1–O18 | 2.002 | 1 | 0.807 | 1.04 | 0.96 |
| Os2–O14 | 2.011 | 1 | 0.769 | 1.03 | 0.99 |
| Os1–O11 | 2.025 | 1 | 0.746 | 1.05 | 0.97 |
| Os3–O9 | 2.032 | 1 | 0.734 | 1.08 | 0.96 |
| Os1–O1 | 2.035 | 1 | 0.752 | 1.06 | 0.98 |
| Os2–O3 | 2.065 | 1 | 0.613 | 1.05 | 1.01 |
| Os2–O13 | 2.116 | 1 | 0.582 | 1.08 | 1.04 |
| Os2–O12 | 2.116 | 1 | 0.542 | 1.08 | 1.04 |
| Os1–O24 | 2.188 | 1 | 0.516 | 1.14 | 1.05 |
| Yb1–O5 | 2.189 | 1 | 0.491 | 1.16 | 1.03 |
| Yb2–O20 | 2.207 | 1 | 0.441 | 1.17 | 1.04 |
| Yb1–O6 | 2.216 | 1 | 0.456 | 1.15 | 1.06 |
| Yb2–O7 | 2.230 | 1 | 0.440 | 1.18 | 1.05 |
| Yb1–O19 | 2.238 | 1 | 0.412 | 1.19 | 1.05 |
| Yb2–O17 | 2.257 | 1 | 0.410 | 1.17 | 1.08 |
| Yb2–O23 | 2.304 | 1 | 0.375 | 1.20 | 1.11 |
| Yb1–O4 | 2.313 | 1 | 0.381 | 1.20 | 1.11 |
| Yb1–O8 | 2.351 | 1 | 0.348 | 1.22 | 1.13 |
| Yb2–O16 | 2.362 | 1 | 0.301 | 1.23 | 1.13 |
| Yb1–O21 | 2.417 | 1 | 0.293 | 1.23 | 1.18 |
| Yb2–O21 | 2.429 | 1 | 0.286 | 1.24 | 1.19 |
| Yb2–O2 | 2.453 | 1 | 0.277 | 1.25 | 1.20 |
| Yb1–O24 | 2.508 | 1 | 0.231 | 1.28 | 1.23 |

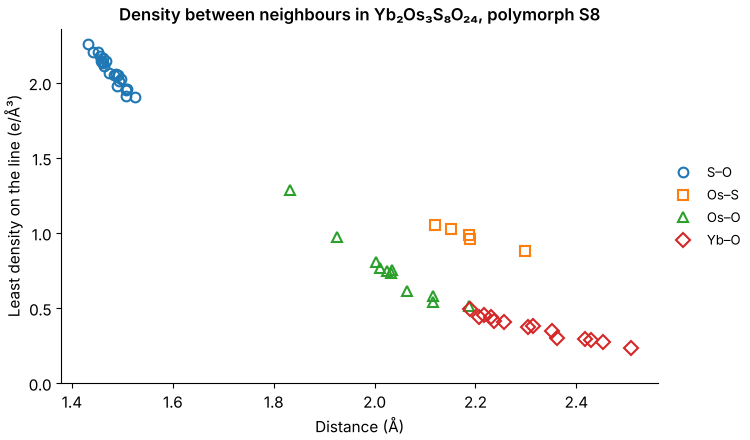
The least electron density on the straight line between each pair of neighbours, against their distance.

This is the density in e/Å³ along the densest contact of each pair of elements, against the share of the way from the first atom to the second.

| Share | S–O, 1.43 Å | Os–S, 2.12 Å | Os–O, 1.83 Å | Yb–O, 2.19 Å |
| --- | --- | --- | --- | --- |
| 0.15 | 54.1 | 68.6 | 127 | 64.7 |
| 0.20 | 20.7 | 19.9 | 36.1 | 18.7 |
| 0.25 | 7.8 | 9.21 | 14.7 | 8 |
| 0.30 | 3.61 | 4.82 | 7.75 | 4.18 |
| 0.35 | 2.46 | 2.63 | 4.32 | 2.23 |
| 0.40 | 2.26 | 1.61 | 2.52 | 1.19 |
| 0.45 | 2.33 | 1.18 | 1.66 | 0.694 |
| 0.50 | 2.52 | 1.06 | 1.32 | 0.512 |
| 0.55 | 2.78 | 1.08 | 1.32 | 0.507 |
| 0.60 | 3.16 | 1.18 | 1.54 | 0.649 |
| 0.65 | 3.67 | 1.34 | 1.99 | 0.967 |
| 0.70 | 4.34 | 1.5 | 2.71 | 1.54 |
| 0.75 | 5.14 | 1.78 | 3.76 | 2.48 |
| 0.80 | 6.17 | 3.44 | 5.15 | 3.95 |
| 0.85 | 9.66 | 13.1 | 6.91 | 5.9 |

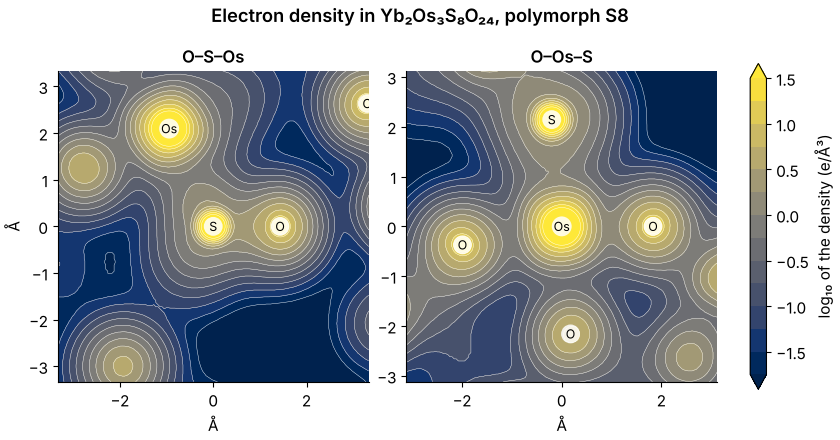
The density of all electrons in planes through O–S–Os and O–Os–S, with contours a quarter of a decade apart. Atoms within 0.35 Å of a plane are labelled.

The electron localisation function, ELF, is near 1 where electrons pair, 0.5 in a uniform gas, and near 0 between closed shells. It was found from the smooth valence orbitals, as the mean of the two spins', on a grid of 50×50×54 points, so it is only qualitative near a nucleus, and means nothing inside the cores. These are its values along the same lines.

| Share | S–O | Os–S | Os–O | Yb–O |
| --- | --- | --- | --- | --- |
| 0.25 | 0.41 | 0.73 | 0.78 | 0.84 |
| 0.30 | 0.58 | 0.59 | 0.68 | 0.79 |
| 0.35 | 0.70 | 0.41 | 0.52 | 0.66 |
| 0.40 | 0.78 | 0.30 | 0.35 | 0.43 |
| 0.45 | 0.81 | 0.29 | 0.23 | 0.21 |
| 0.50 | 0.82 | 0.40 | 0.24 | 0.12 |
| 0.55 | 0.82 | 0.58 | 0.38 | 0.18 |
| 0.60 | 0.80 | 0.73 | 0.61 | 0.44 |
| 0.65 | 0.76 | 0.79 | 0.77 | 0.73 |
| 0.70 | 0.68 | 0.78 | 0.81 | 0.83 |
| 0.75 | 0.57 | 0.71 | 0.79 | 0.84 |

| Pair | Mean ELF where the density is least |
| --- | --- |
| S–O | 0.81 |
| Os–S | 0.51 |
| Os–O | 0.18 |
| Yb–O | 0.10 |

Its maxima above 0.6 that lie over 0.45 Å from every nucleus mark bonding pairs, lone pairs, or the closed outer shell of an anion or a cation. One this close to a heavy atom can lie inside its core. In a void with almost no density the function is unreliable. Those over 0.5 Å beyond the nearest atom's covalent radius aren't listed. This is the highest beside each site.

| Nearest site | ELF | Fractional position | Distance (Å) | Next nearest | Its distance (Å) |
| --- | --- | --- | --- | --- | --- |
| S8 | 0.96 | 0.780 0.280 0.352 | 0.85 | Os3 | 2.71 |
| S3 | 0.96 | 0.840 0.540 0.722 | 0.74 | Os3 | 1.56 |
| S7 | 0.94 | 0.220 0.660 0.648 | 0.91 | Os3 | 2.51 |
| O14 | 0.90 | 0.780 0.900 0.500 | 0.61 | S1 | 1.84 |
| O1 | 0.90 | 0.080 0.980 0.593 | 0.60 | S6 | 1.81 |
| O13 | 0.90 | 0.360 0.200 0.444 | 0.63 | S6 | 1.81 |
| O18 | 0.89 | 0.060 0.480 0.204 | 0.64 | S4 | 1.79 |
| O12 | 0.89 | 0.560 0.960 0.185 | 0.57 | S2 | 1.77 |
| O11 | 0.89 | 0.860 0.620 0.333 | 0.63 | S1 | 1.84 |
| O9 | 0.89 | 0.980 0.320 0.870 | 0.65 | S5 | 1.85 |
| O4 | 0.89 | 0.340 0.940 0.944 | 0.57 | S2 | 1.79 |
| O3 | 0.89 | 0.580 0.020 0.722 | 0.61 | S5 | 1.78 |
| O2 | 0.89 | 0.440 0.540 0.315 | 0.63 | S4 | 1.82 |
| O8 | 0.89 | 0.140 0.280 0.352 | 0.57 | S4 | 1.86 |
| O23 | 0.89 | 0.400 0.120 0.759 | 0.62 | S6 | 1.80 |
| O21 | 0.89 | 0.160 0.300 0.981 | 0.61 | S4 | 1.88 |
| O17 | 0.88 | 0.700 0.300 0.056 | 0.64 | S5 | 1.82 |
| O24 | 0.88 | 0.120 0.820 0.167 | 0.60 | S2 | 1.87 |
| O5 | 0.88 | 0.900 0.680 0.963 | 0.65 | S3 | 1.84 |
| O10 | 0.88 | 0.240 0.380 0.648 | 0.59 | S6 | 1.75 |
| O22 | 0.88 | 0.800 0.720 0.611 | 0.58 | S3 | 1.80 |
| O6 | 0.88 | 0.960 0.000 0.296 | 0.60 | S1 | 1.81 |
| O16 | 0.88 | 0.280 0.620 0.981 | 0.60 | S2 | 1.80 |
| O19 | 0.88 | 0.780 0.000 0.926 | 0.61 | S5 | 1.79 |
| O7 | 0.88 | 0.580 0.460 0.722 | 0.64 | S3 | 1.75 |
| O20 | 0.88 | 0.640 0.720 0.111 | 0.58 | S1 | 1.75 |
| O15 | 0.87 | 0.420 0.800 0.500 | 0.62 | Os1 | 2.16 |
| Yb1 | 0.86 | 0.980 0.000 0.074 | 0.54 | O6 | 1.82 |
| Yb2 | 0.86 | 0.540 0.480 0.000 | 0.53 | O20 | 1.76 |
| S1 | 0.85 | 0.760 0.840 0.352 | 0.70 | O14 | 0.80 |
| S6 | 0.85 | 0.200 0.080 0.574 | 0.74 | O1 | 0.78 |
| S4 | 0.85 | 0.200 0.460 0.222 | 0.72 | O18 | 0.80 |
| S2 | 0.85 | 0.320 0.900 0.056 | 0.71 | O4 | 0.76 |

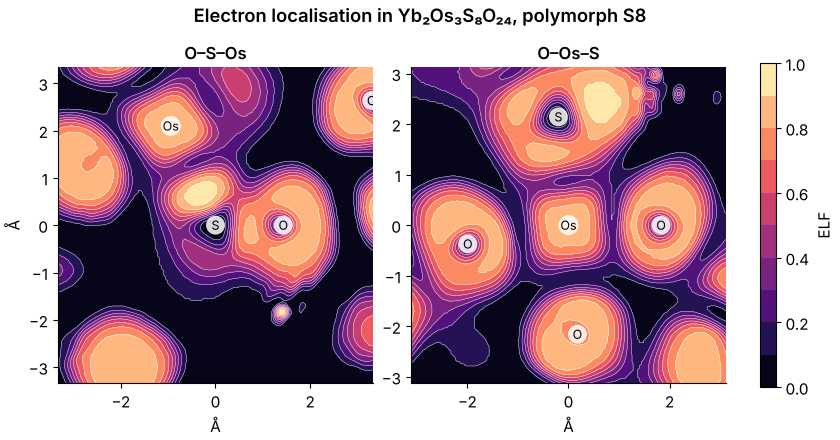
The electron localisation function of the valence electrons in planes through O–S–Os and O–Os–S. Atoms within 0.35 Å of a plane are labelled, and values inside their cores mean nothing. Any specks or ragged edges where the density is low are numerical noise.

VASP averages an electron's electrostatic energy in the smooth density over a small sphere round each nucleus. Between atoms of one element, a lower energy tends to bind the core electrons more tightly. It isn't a core level, which also feels exchange and correlation, and the true shape of the atom's own shells inside its sphere. So calculated core levels can split by more or less. These are VASP's values in eV, with the atoms in order of atomic number.

```
 average (electrostatic) potential at core
       1-121.9000       2-121.5013       3-121.4730       4-121.5374       5-121.0902
       6-121.6212       7-121.0255       8-121.6543       9-121.7241      10-121.6137
      11-121.7909      12-121.6370      13-121.5199      14-121.6460      15-121.2739
      16-121.6423      17-121.4545      18-122.0240      19-121.5535      20-121.5831
      21-121.9489      22-120.0279      23-121.4168      24-121.9224      25-146.0276
      26-146.1126      27-144.5031      28-146.0872      29-145.9838      30-145.9706
      31-141.5406      32-141.2590      33 -78.9480      34 -79.0325      35-101.7602
      36-100.6184      37-100.4827
```

| Site | Energy at the core (eV) | Below the element's mean (eV) | Madelung potential of the Bader charges (V) | Of the nominal charges (V) |
| --- | --- | --- | --- | --- |
| Yb1 | -78.948 | -0.04 | -21.11 | -31.66 |
| Yb2 | -79.032 | +0.04 | -22.11 | -34.76 |
| Os1 | -101.760 | +0.81 | -20.01 | -30.62 |
| Os2 | -100.618 | -0.34 | -18.45 | -29.69 |
| Os3 | -100.483 | -0.47 | -8.17 | -0.65 |
| S1 | -146.028 | +1.34 | -46.51 | -60.13 |
| S2 | -146.113 | +1.43 | -44.23 | -62.61 |
| S3 | -144.503 | -0.18 | -33.10 | -37.25 |
| S4 | -146.087 | +1.40 | -43.26 | -59.46 |
| S5 | -145.984 | +1.30 | -45.75 | -60.15 |
| S6 | -145.971 | +1.29 | -45.01 | -55.83 |
| S7 | -141.541 | -3.14 | +4.09 | -2.25 |
| S8 | -141.259 | -3.43 | +3.51 | -3.07 |
| O1 | -121.900 | +0.38 | +20.48 | +29.07 |
| O2 | -121.501 | -0.02 | +21.34 | +18.43 |
| O3 | -121.473 | -0.05 | +20.29 | +26.20 |
| O4 | -121.537 | +0.01 | +21.76 | +16.79 |
| O5 | -121.090 | -0.43 | +19.52 | +25.54 |
| O6 | -121.621 | +0.10 | +22.04 | +21.99 |
| O7 | -121.025 | -0.50 | +19.64 | +26.51 |
| O8 | -121.654 | +0.13 | +22.13 | +24.99 |
| O9 | -121.724 | +0.20 | +20.89 | +30.83 |
| O10 | -121.614 | +0.09 | +20.67 | +33.33 |
| O11 | -121.791 | +0.27 | +19.78 | +27.74 |
| O12 | -121.637 | +0.11 | +21.13 | +25.11 |
| O13 | -121.520 | 0.00 | +20.81 | +29.26 |
| O14 | -121.646 | +0.12 | +18.79 | +26.84 |
| O15 | -121.274 | -0.25 | +10.56 | +27.61 |
| O16 | -121.642 | +0.12 | +22.24 | +16.62 |
| O17 | -121.454 | -0.07 | +21.76 | +16.37 |
| O18 | -122.024 | +0.50 | +20.85 | +26.69 |
| O19 | -121.553 | +0.03 | +21.93 | +16.75 |
| O20 | -121.583 | +0.06 | +22.32 | +15.04 |
| O21 | -121.949 | +0.42 | +22.69 | +13.92 |
| O22 | -120.028 | -1.50 | +15.67 | +30.29 |
| O23 | -121.417 | -0.11 | +21.72 | +18.07 |
| O24 | -121.922 | +0.40 | +21.59 | +19.35 |

The Madelung potentials are Ewald sums over point charges at the other nuclei. A higher one binds electrons more tightly, but it leaves out the atom's own charge and the shapes of its neighbours, so it need not follow small shifts. Their energy, E = ½ Σ qV, is -24.22 eV per atom with the Bader charges and -38.73 with the nominal ones.

## Thermal expansion and heat capacity of polymorph S8

The phonons here are calculated in the learned interatomic potential that was used for the structure search.

A harmonic crystal doesn't expand. A real one does because its frequencies change with strain, so that straining it can lower the phonons' free energy at the cost of some elastic energy. Two routes are taken. The first expands to first order about the static structure, which gives every direction. The second finds the least of the free energy over several volumes, which also gives the bulk modulus against temperature, but it keeps the static shape of the cell at each volume. Neither includes the change of frequency that the phonons' own amplitudes bring.

### Polymorph S8

The structure (P1, 37 atoms) was taken from DFT and relaxed again in the learned potential, since phonons need a structure at rest in the forces that are used. Its volume went from 14.366 to 14.213 Å³ per atom, a change of −1.1%, and the furthest that an atom moved within the cell was 0.122 Å. The conventional cell is then a = 8.101, b = 8.150 and c = 8.792 Å, with α = 109.0°, β = 93.7° and γ = 104.0°.

The force constants come from moving each of the 37 atoms of the primitive cell by ±0.02 Å along three axes, in a supercell of 3108 atoms whose shortest repeat is 38.4 Å. On a mesh of 8×8×8 wave vectors, which avoids Γ, the frequencies reach 39.23 THz and average 14.65 THz. The lowest is 0.21 THz, so none is imaginary.

The mesh's modes are spread as follows, per atom of the crystal. Each mode is divided among the elements by their shares of its kinetic energy.

| Frequency (THz) | All | O | S | Yb | Os |
| --- | --- | --- | --- | --- | --- |
| 0.00 to 1.31 | 0.0459 | 0.0120 | 0.0085 | 0.0091 | 0.0163 |
| 1.31 to 2.62 | 0.1943 | 0.0561 | 0.0292 | 0.0481 | 0.0608 |
| 2.62 to 3.92 | 0.2193 | 0.0862 | 0.0345 | 0.0497 | 0.0489 |
| 3.92 to 5.23 | 0.2608 | 0.1558 | 0.0576 | 0.0190 | 0.0284 |
| 5.23 to 6.54 | 0.2562 | 0.1703 | 0.0378 | 0.0172 | 0.0309 |
| 6.54 to 7.85 | 0.1599 | 0.1041 | 0.0343 | 0.0091 | 0.0124 |
| 7.85 to 9.16 | 0.2166 | 0.1542 | 0.0374 | 0.0053 | 0.0198 |
| 9.16 to 10.46 | 0.1599 | 0.1138 | 0.0294 | 0.0028 | 0.0139 |
| 10.46 to 11.77 | 0.0005 | 0.0003 | 0.0002 | 0.0000 | 0.0001 |
| 11.77 to 13.08 | 0.0541 | 0.0500 | 0.0018 | 0.0001 | 0.0022 |
| 13.08 to 14.39 | 0.1081 | 0.0790 | 0.0262 | 0.0001 | 0.0028 |
| 14.39 to 15.69 | 0.1622 | 0.1504 | 0.0106 | 0.0003 | 0.0009 |
| 15.69 to 17.00 | 0.0722 | 0.0469 | 0.0234 | 0.0003 | 0.0016 |
| 17.00 to 18.31 | 0.0899 | 0.0573 | 0.0315 | 0.0002 | 0.0010 |
| 18.31 to 19.62 | 0.1892 | 0.1367 | 0.0517 | 0.0003 | 0.0005 |
| 19.62 to 20.93 | 0.1351 | 0.1014 | 0.0323 | 0.0001 | 0.0012 |
| 20.93 to 22.23 | 0.0541 | 0.0447 | 0.0079 | 0.0001 | 0.0014 |
| 28.77 to 30.08 | 0.0541 | 0.0433 | 0.0107 | 0.0000 | 0.0000 |
| 30.08 to 31.39 | 0.1351 | 0.1086 | 0.0264 | 0.0000 | 0.0001 |
| 31.39 to 32.70 | 0.1027 | 0.0742 | 0.0284 | 0.0000 | 0.0001 |
| 32.70 to 34.00 | 0.0481 | 0.0341 | 0.0140 | 0.0000 | 0.0000 |
| 34.00 to 35.31 | 0.1223 | 0.0734 | 0.0488 | 0.0000 | 0.0000 |
| 35.31 to 36.62 | 0.0782 | 0.0455 | 0.0327 | 0.0000 | 0.0000 |
| 36.62 to 37.93 | 0.0270 | 0.0153 | 0.0117 | 0.0000 | 0.0000 |
| 37.93 to 39.24 | 0.0541 | 0.0324 | 0.0216 | 0.0000 | 0.0000 |

#### Heat capacity and entropy

With x = hν/kT, a mode adds k·x²eˣ/(eˣ − 1)² to the heat capacity, k[x/(eˣ − 1) − ln(1 − e⁻ˣ)] to the entropy, and hν/2 + kT ln(1 − e⁻ˣ) to the free energy. These are averaged over the mesh, and given per atom. The mean square frequency is 338.52 THz², which corresponds to a Debye temperature of (h/k)·√(5⟨ν²⟩/3) = 1140 K.

| T (K) | Free energy (meV) | Energy (meV) | Entropy (k) | Cv (k) | Cv (J/(g K)) |
| --- | --- | --- | --- | --- | --- |
| 0 | 90.90 | 90.90 | 0.0000 | 0.0000 | 0.0000 |
| 30 | 90.84 | 91.04 | 0.0784 | 0.1734 | 0.0343 |
| 40 | 90.75 | 91.24 | 0.1431 | 0.2836 | 0.0560 |
| 50 | 90.59 | 91.53 | 0.2187 | 0.3985 | 0.0787 |
| 75 | 89.89 | 92.69 | 0.4332 | 0.6724 | 0.1328 |
| 100 | 88.72 | 94.40 | 0.6597 | 0.9063 | 0.1790 |
| 125 | 87.05 | 96.57 | 0.8837 | 1.1037 | 0.2180 |
| 150 | 84.91 | 99.14 | 1.1003 | 1.2742 | 0.2517 |
| 200 | 79.28 | 105.26 | 1.5073 | 1.5574 | 0.3077 |
| 250 | 71.97 | 112.48 | 1.8801 | 1.7851 | 0.3526 |
| 300 | 63.13 | 120.59 | 2.2226 | 1.9717 | 0.3895 |
| 350 | 52.86 | 129.42 | 2.5385 | 2.1259 | 0.4200 |
| 400 | 41.28 | 138.87 | 2.8310 | 2.2532 | 0.4451 |
| 450 | 28.49 | 148.81 | 3.1026 | 2.3585 | 0.4659 |
| 500 | 14.57 | 159.16 | 3.3558 | 2.4455 | 0.4831 |
| 600 | −16.36 | 180.84 | 3.8141 | 2.5778 | 0.5092 |
| 700 | −51.01 | 203.48 | 4.2188 | 2.6706 | 0.5276 |
| 800 | −88.95 | 226.79 | 4.5800 | 2.7372 | 0.5407 |
| 900 | −129.84 | 250.60 | 4.9054 | 2.7862 | 0.5504 |
| 1000 | −173.40 | 274.78 | 5.2009 | 2.8231 | 0.5577 |

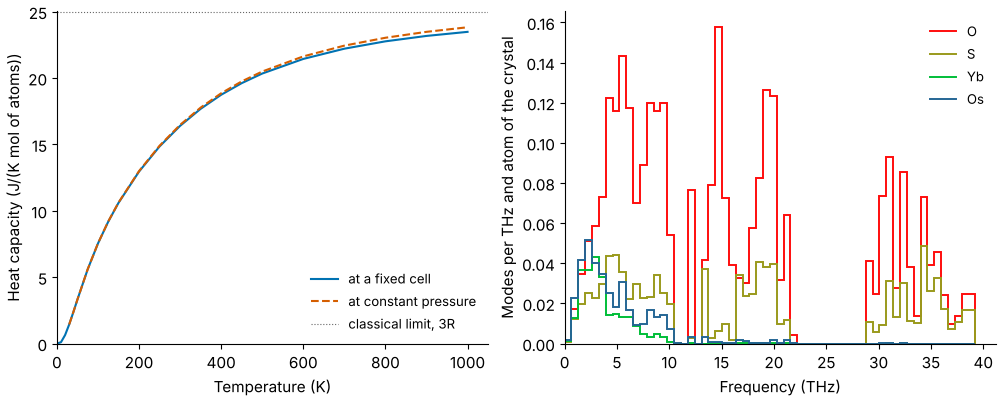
The lattice's heat capacity in S8 (left), and the density of the phonons from which it comes, divided among the elements by their shares of each mode's kinetic energy (right).

#### Stiffness

The cell was strained by ±0.6% in each of the six Voigt directions, with shears as engineering strains, and its atoms were relaxed each time. x, y and z are the Cartesian axes in which the conventional cell's unit vectors are a = (1.000, 0.003, −0.001), b = (−0.245, 0.970, 0.000), c = (−0.063, −0.352, 0.934). Stresses are in GPa, and positive in tension.

| Strain | xx | yy | zz | yz | xz | xy | Energy (meV/atom) | Largest shift (Å) |
| --- | --- | --- | --- | --- | --- | --- | --- | --- |
| +xx | 0.712 | 0.210 | 0.180 | −0.002 | −0.033 | −0.081 | 0.192 | 0.021 |
| −xx | −0.730 | −0.221 | −0.193 | 0.003 | 0.032 | 0.079 | 0.195 | 0.023 |
| +yy | 0.210 | 0.489 | 0.164 | 0.035 | −0.005 | −0.013 | 0.131 | 0.041 |
| −yy | −0.222 | −0.506 | −0.176 | −0.038 | 0.004 | 0.016 | 0.135 | 0.037 |
| +zz | 0.184 | 0.164 | 0.328 | 0.059 | −0.020 | −0.049 | 0.089 | 0.028 |
| −zz | −0.190 | −0.177 | −0.338 | −0.061 | 0.021 | 0.050 | 0.091 | 0.025 |
| +yz | −0.003 | 0.035 | 0.058 | 0.175 | −0.002 | 0.008 | 0.048 | 0.015 |
| −yz | 0.002 | −0.037 | −0.061 | −0.175 | 0.002 | −0.009 | 0.048 | 0.015 |
| +xz | −0.032 | −0.005 | −0.021 | −0.002 | 0.179 | 0.004 | 0.049 | 0.015 |
| −xz | 0.032 | 0.004 | 0.020 | 0.002 | −0.178 | −0.004 | 0.049 | 0.015 |
| +xy | −0.080 | −0.015 | −0.051 | 0.009 | 0.004 | 0.213 | 0.058 | 0.023 |
| −xy | 0.081 | 0.014 | 0.048 | −0.007 | −0.004 | −0.214 | 0.058 | 0.022 |

Each column of the stiffness is the difference between two such stresses over 0.012. So C₁₁ = (0.712 − (−0.730))/0.012 = 120.1 GPa. Making the matrix symmetric and giving it the relaxed structure's symmetry changes no entry by more than 0.1 GPa.

| C (GPa) | xx | yy | zz | yz | xz | xy |
| --- | --- | --- | --- | --- | --- | --- |
| xx | 120.1 | 36.0 | 31.1 | −0.5 | −5.4 | −13.4 |
| yy | 36.0 | 82.9 | 28.4 | 6.0 | −0.8 | −2.5 |
| zz | 31.1 | 28.4 | 55.5 | 10.0 | −3.5 | −8.3 |
| yz | −0.5 | 6.0 | 10.0 | 29.2 | −0.4 | 1.4 |
| xz | −5.4 | −0.8 | −3.5 | −0.4 | 29.7 | 0.6 |
| xy | −13.4 | −2.5 | −8.3 | 1.4 | 0.6 | 35.6 |

Its least eigenvalue is 23.1 GPa, so it resists every strain. Its inverse is the compliance S, and one over the sum of S's upper left nine entries is the static bulk modulus under even pressure, 40.7 GPa.

#### Grüneisen parameters

The force constants were calculated again in each of the twelve strained cells. A mode with eigenvector e and angular frequency ω then has γᵢ = −⟨e|∂D/∂εᵢ|e⟩/(2ω²) = −∂ln ω/∂εᵢ, where D is the dynamical matrix, and its volume parameter is the mean of γ along x, y and z. The optical modes at Γ are these. Modes within 0.005 THz share their mean. No separate long-range electric term is added to the phonons, so the splitting of longitudinal from transverse optical modes is missing at Γ and rough near it.

| Mode | THz | Mostly | γ xx | γ yy | γ zz | γ volume |
| --- | --- | --- | --- | --- | --- | --- |
| 4 | 1.50 | Yb 40% | −1.10 | −2.90 | 0.07 | −1.31 |
| 5 | 1.85 | Os 35% | 1.49 | 2.92 | 1.75 | 2.05 |
| 6 | 2.16 | Os 36% | 0.10 | 0.12 | 0.52 | 0.25 |
| 7 | 2.28 | O 42% | 0.94 | 1.61 | −1.13 | 0.48 |
| 8 | 2.44 | O 45% | −0.57 | −0.29 | 0.00 | −0.29 |
| 9 | 2.69 | Os 48% | 0.14 | 0.82 | 1.27 | 0.74 |
| 10 | 2.72 | Yb 40% | 0.19 | 0.50 | 0.58 | 0.42 |
| 11 | 2.87 | Os 39% | 0.00 | −0.27 | 0.11 | −0.05 |
| 12 | 3.01 | O 38% | 0.90 | 0.97 | −0.03 | 0.61 |
| 13 | 3.23 | O 45% | −0.07 | −0.58 | 0.50 | −0.05 |
| 14 | 3.32 | O 36% | 0.38 | 1.12 | 1.09 | 0.87 |
| 15 | 3.60 | Yb 41% | 1.09 | 0.84 | 1.22 | 1.05 |
| 16 | 3.80 | Os 37% | −0.02 | 0.20 | 0.48 | 0.22 |
| 17 | 3.90 | O 50% | 0.70 | 2.08 | 0.99 | 1.26 |
| 18 | 3.95 | O 62% | −0.04 | 0.40 | 0.59 | 0.32 |
| 19 | 4.09 | O 74% | 0.42 | 0.21 | 0.41 | 0.35 |
| 20 | 4.29 | O 68% | −0.42 | 0.66 | 0.49 | 0.24 |
| 21 | 4.35 | O 38% | −0.08 | −0.11 | 0.76 | 0.19 |
| 22 | 4.50 | O 74% | −0.22 | 0.15 | 0.68 | 0.20 |
| 23 | 4.67 | O 59% | 1.49 | 1.61 | 1.52 | 1.54 |
| 24 | 4.79 | O 71% | 0.78 | 0.83 | 1.26 | 0.96 |
| 25 | 4.97 | O 53% | 0.21 | −0.19 | 0.64 | 0.22 |
| 26 | 5.05 | O 58% | −0.03 | 0.60 | 0.85 | 0.47 |
| 27 | 5.21 | O 51% | 0.13 | 0.51 | 0.28 | 0.31 |
| 28 | 5.28 | O 64% | 0.30 | 0.64 | 0.64 | 0.53 |
| 29 | 5.37 | O 71% | −0.01 | 0.83 | 1.06 | 0.63 |
| 30 | 5.51 | O 61% | 0.90 | 1.06 | 1.09 | 1.02 |
| 31 | 5.66 | O 59% | 1.05 | 1.17 | 0.74 | 0.99 |
| 32 | 5.83 | O 61% | 1.19 | 0.31 | 0.65 | 0.72 |
| 33 | 6.04 | O 68% | 1.24 | 0.81 | 1.59 | 1.21 |
| 34 | 6.19 | O 70% | 1.22 | 1.45 | 0.78 | 1.15 |
| 35 | 6.22 | O 68% | 0.49 | 0.72 | 0.92 | 0.71 |
| 36 | 6.37 | O 73% | 0.65 | 1.10 | 0.95 | 0.90 |
| 37 | 6.68 | O 54% | 1.76 | 1.72 | 1.81 | 1.76 |
| 38 | 7.00 | O 67% | 1.53 | 1.27 | 1.54 | 1.45 |
| 39 | 7.04 | O 49% | 1.80 | 1.40 | 1.54 | 1.58 |
| 40 | 7.27 | O 71% | 0.40 | 0.57 | 0.84 | 0.60 |
| 41 | 7.55 | O 80% | 0.63 | 1.53 | 0.91 | 1.02 |
| 42 | 7.71 | O 66% | 1.26 | 1.00 | 0.81 | 1.02 |
| 43 | 7.91 | O 60% | 0.58 | 0.55 | 0.21 | 0.45 |
| 44 | 7.95 | O 71% | 0.62 | 0.86 | 1.21 | 0.90 |
| 45 | 8.24 | O 84% | 1.17 | 0.79 | 0.21 | 0.72 |
| 46 | 8.26 | O 81% | 0.34 | 0.93 | 0.26 | 0.51 |
| 47 | 8.68 | O 72% | 1.21 | 0.97 | 0.52 | 0.90 |
| 48 | 8.76 | O 74% | 1.21 | 0.66 | 0.49 | 0.79 |
| 49 | 8.89 | O 66% | 1.02 | 0.42 | 0.74 | 0.73 |
| 50 | 8.99 | O 61% | 1.21 | 0.74 | 0.74 | 0.90 |
| 51 | 9.21 | O 78% | 0.83 | 0.69 | 0.63 | 0.72 |
| 52 | 9.28 | O 75% | 0.42 | 0.81 | 0.75 | 0.66 |
| 53 | 9.51 | O 74% | 0.51 | 0.92 | 0.53 | 0.65 |
| 54 | 9.70 | O 74% | −0.21 | 0.47 | −0.12 | 0.05 |
| 55 | 9.89 | O 78% | 0.87 | 0.77 | 0.57 | 0.74 |
| 56 | 10.22 | O 54% | 0.72 | 0.40 | 0.14 | 0.42 |
| 57 | 12.03 | O 88% | 0.24 | 0.37 | 0.02 | 0.21 |
| 58 | 12.32 | O 98% | 0.04 | 0.03 | 0.28 | 0.12 |
| 59 | 13.33 | O 94% | 0.21 | 0.29 | 0.37 | 0.29 |
| 60 | 13.46 | S 84% | 0.36 | 0.61 | 0.08 | 0.35 |
| 61 | 13.83 | O 97% | −0.27 | 0.43 | 0.52 | 0.23 |
| 62 | 14.10 | O 93% | 0.08 | 0.22 | 0.55 | 0.28 |
| 63 | 14.47 | O 95% | 0.48 | 0.08 | 0.28 | 0.28 |
| 64 | 14.71 | O 95% | 0.30 | 0.10 | 0.19 | 0.20 |
| 65 | 14.77 | O 96% | 0.31 | 0.08 | 0.16 | 0.19 |
| 66 | 14.94 | O 95% | 0.16 | 0.02 | 0.23 | 0.13 |
| 67 | 15.16 | O 95% | 0.24 | 0.73 | 0.77 | 0.58 |
| 68 | 15.27 | O 80% | 0.02 | 0.28 | 0.17 | 0.16 |
| 69 | 16.05 | O 94% | 1.14 | 0.50 | 0.33 | 0.66 |
| 70 | 16.58 | O 73% | 0.15 | 0.25 | 0.28 | 0.23 |
| 71 | 17.07 | S 86% | 0.38 | 0.71 | −0.19 | 0.30 |
| 72 | 17.50 | O 71% | 0.17 | 0.09 | 0.04 | 0.10 |
| 73 | 17.73 | O 68% | −0.18 | 0.05 | 0.18 | 0.02 |
| 74 | 17.98 | O 70% | 0.39 | 0.36 | 0.40 | 0.38 |
| 75 | 18.35 | O 74% | 0.39 | 0.20 | 0.18 | 0.26 |
| 76 | 18.63 | O 63% | 0.20 | 0.18 | 0.17 | 0.18 |
| 77 | 18.81 | O 61% | 0.23 | 0.10 | 0.12 | 0.15 |
| 78 | 19.12 | O 77% | 0.34 | 0.26 | 0.12 | 0.24 |
| 79 | 19.18 | O 78% | 0.20 | 0.24 | 0.16 | 0.20 |
| 80 | 19.45 | O 80% | 0.11 | 0.21 | 0.18 | 0.17 |
| 81 | 19.56 | O 71% | 0.11 | 0.20 | 0.11 | 0.14 |
| 82 | 19.79 | O 73% | 0.17 | 0.12 | −0.03 | 0.08 |
| 83 | 19.97 | O 76% | 0.29 | 0.24 | 0.32 | 0.29 |
| 84 | 20.09 | O 76% | 0.08 | 0.23 | 0.29 | 0.20 |
| 85 | 20.21 | O 73% | 0.62 | 0.17 | 0.17 | 0.32 |
| 86 | 20.38 | O 76% | 0.05 | 0.18 | 0.12 | 0.12 |
| 87 | 20.95 | O 76% | 0.71 | 0.21 | 0.20 | 0.37 |
| 88 | 21.40 | O 90% | 1.19 | 0.86 | 0.01 | 0.69 |
| 89 | 29.36 | O 77% | 0.57 | −0.12 | −0.07 | 0.12 |
| 90 | 29.47 | O 82% | 0.11 | 0.04 | 0.38 | 0.18 |
| 91 | 30.17 | O 86% | 0.12 | 0.19 | 0.10 | 0.14 |
| 92 | 30.45 | O 91% | −0.08 | −0.07 | 0.10 | −0.01 |
| 93 | 31.03 | O 74% | 0.23 | 0.19 | 0.14 | 0.19 |
| 94 | 31.06 | O 71% | 0.27 | 0.18 | 0.17 | 0.21 |
| 95 | 31.38 | O 77% | 0.29 | 0.22 | 0.17 | 0.22 |
| 96 | 31.46 | O 72% | 0.36 | 0.15 | 0.10 | 0.20 |
| 97 | 32.13 | O 82% | 0.19 | 0.01 | 0.00 | 0.07 |
| 98 | 32.35 | O 72% | 0.23 | 0.18 | 0.15 | 0.19 |
| 99 | 32.76 | O 71% | 0.32 | 0.15 | 0.17 | 0.21 |
| 100 | 32.87 | O 73% | 0.40 | 0.15 | 0.20 | 0.25 |
| 101 | 33.96 | O 58% | 0.27 | 0.27 | 0.20 | 0.25 |
| 102 | 34.07 | O 61% | 0.41 | 0.40 | 0.16 | 0.32 |
| 103 | 34.56 | O 60% | 0.28 | 0.05 | 0.17 | 0.17 |
| 104 | 34.62 | O 59% | 0.36 | 0.22 | 0.10 | 0.23 |
| 105 | 34.77 | O 61% | 0.38 | 0.14 | 0.23 | 0.25 |
| 106 | 35.58 | O 57% | 0.31 | 0.27 | 0.20 | 0.26 |
| 107 | 35.82 | O 59% | 0.38 | 0.16 | 0.18 | 0.24 |
| 108 | 36.20 | O 58% | 0.29 | 0.04 | 0.19 | 0.17 |
| 109 | 36.92 | O 58% | 0.54 | 0.35 | 0.15 | 0.34 |
| 110 | 38.53 | O 59% | 0.46 | 0.24 | 0.15 | 0.28 |
| 111 | 39.16 | O 60% | 0.12 | 0.15 | 0.07 | 0.11 |

Over the whole mesh, with the branches numbered by frequency at each wave vector:

| Branch | Range (THz) | Mean γ | Its standard deviation | Heat capacity at 300 K (k) | Mostly |
| --- | --- | --- | --- | --- | --- |
| 1 | 0.21 to 1.31 | 0.61 | 0.89 | 0.998 | Os 34% |
| 2 | 0.27 to 1.52 | 0.63 | 0.53 | 0.997 | Os 35% |
| 3 | 0.52 to 1.65 | 0.95 | 0.84 | 0.995 | Os 34% |
| 4 | 1.45 to 1.86 | 0.43 | 0.58 | 0.994 | Yb 33% |
| 5 | 1.72 to 2.03 | 0.71 | 0.54 | 0.992 | Os 32% |
| 6 | 1.91 to 2.21 | 0.29 | 0.38 | 0.991 | Os 37% |
| 7 | 2.09 to 2.33 | 0.38 | 0.39 | 0.990 | Os 34% |
| 8 | 2.28 to 2.58 | 0.63 | 0.42 | 0.988 | O 33% |
| 9 | 2.42 to 2.71 | 0.38 | 0.30 | 0.986 | O 38% |
| 10 | 2.55 to 2.83 | 0.32 | 0.32 | 0.985 | O 36% |
| 11 | 2.69 to 2.97 | 0.45 | 0.33 | 0.983 | O 34% |
| 12 | 2.86 to 3.19 | 0.53 | 0.28 | 0.981 | O 35% |
| 13 | 3.02 to 3.35 | 0.50 | 0.31 | 0.979 | O 36% |
| 14 | 3.23 to 3.52 | 0.73 | 0.37 | 0.976 | O 38% |
| 15 | 3.42 to 3.67 | 0.68 | 0.29 | 0.974 | O 41% |
| 16 | 3.54 to 3.81 | 0.67 | 0.28 | 0.972 | O 47% |
| 17 | 3.68 to 3.95 | 0.73 | 0.33 | 0.969 | O 48% |
| 18 | 3.90 to 4.12 | 0.49 | 0.19 | 0.967 | O 57% |
| 19 | 4.03 to 4.21 | 0.29 | 0.26 | 0.964 | O 67% |
| 20 | 4.20 to 4.42 | 0.22 | 0.23 | 0.961 | O 60% |
| 21 | 4.32 to 4.53 | 0.24 | 0.26 | 0.959 | O 56% |
| 22 | 4.43 to 4.60 | 0.48 | 0.24 | 0.958 | O 58% |
| 23 | 4.55 to 4.75 | 0.57 | 0.28 | 0.955 | O 57% |
| 24 | 4.70 to 4.88 | 0.77 | 0.23 | 0.952 | O 61% |
| 25 | 4.81 to 4.98 | 0.67 | 0.20 | 0.950 | O 61% |
| 26 | 4.95 to 5.18 | 0.53 | 0.14 | 0.947 | O 61% |
| 27 | 5.14 to 5.27 | 0.47 | 0.16 | 0.944 | O 64% |
| 28 | 5.24 to 5.41 | 0.52 | 0.21 | 0.942 | O 65% |
| 29 | 5.33 to 5.51 | 0.87 | 0.40 | 0.940 | O 66% |
| 30 | 5.43 to 5.60 | 0.80 | 0.27 | 0.937 | O 64% |
| 31 | 5.57 to 5.68 | 0.74 | 0.21 | 0.935 | O 60% |
| 32 | 5.71 to 5.86 | 0.80 | 0.30 | 0.931 | O 66% |
| 33 | 5.86 to 6.10 | 1.01 | 0.24 | 0.927 | O 69% |
| 34 | 6.00 to 6.19 | 1.06 | 0.28 | 0.924 | O 70% |
| 35 | 6.15 to 6.31 | 0.97 | 0.28 | 0.921 | O 70% |
| 36 | 6.25 to 6.42 | 1.04 | 0.24 | 0.918 | O 68% |
| 37 | 6.45 to 6.84 | 1.44 | 0.15 | 0.910 | O 64% |
| 38 | 6.78 to 7.03 | 1.36 | 0.11 | 0.904 | O 60% |
| 39 | 6.95 to 7.21 | 1.40 | 0.11 | 0.900 | O 56% |
| 40 | 7.20 to 7.45 | 0.82 | 0.16 | 0.893 | O 74% |
| 41 | 7.42 to 7.71 | 1.05 | 0.16 | 0.886 | O 74% |
| 42 | 7.69 to 7.88 | 0.76 | 0.13 | 0.880 | O 63% |
| 43 | 7.81 to 7.92 | 0.72 | 0.20 | 0.877 | O 63% |
| 44 | 7.94 to 8.06 | 0.91 | 0.09 | 0.874 | O 69% |
| 45 | 8.09 to 8.26 | 0.54 | 0.06 | 0.869 | O 78% |
| 46 | 8.26 to 8.36 | 0.60 | 0.11 | 0.865 | O 83% |
| 47 | 8.57 to 8.76 | 0.90 | 0.03 | 0.854 | O 68% |
| 48 | 8.76 to 8.87 | 0.82 | 0.10 | 0.850 | O 71% |
| 49 | 8.81 to 8.92 | 0.74 | 0.11 | 0.848 | O 71% |
| 50 | 8.90 to 9.06 | 0.84 | 0.11 | 0.845 | O 66% |
| 51 | 9.12 to 9.24 | 0.67 | 0.05 | 0.838 | O 79% |
| 52 | 9.21 to 9.29 | 0.67 | 0.06 | 0.836 | O 72% |
| 53 | 9.45 to 9.66 | 0.65 | 0.10 | 0.826 | O 72% |
| 54 | 9.64 to 9.81 | 0.37 | 0.11 | 0.820 | O 72% |
| 55 | 9.89 to 10.09 | 0.59 | 0.07 | 0.812 | O 76% |
| 56 | 10.23 to 10.49 | 0.34 | 0.03 | 0.800 | O 56% |
| 57 | 12.01 to 12.12 | 0.22 | 0.03 | 0.740 | O 86% |
| 58 | 12.30 to 12.32 | 0.11 | 0.00 | 0.731 | O 99% |
| 59 | 13.27 to 13.33 | 0.27 | 0.01 | 0.695 | O 96% |
| 60 | 13.45 to 13.49 | 0.33 | 0.01 | 0.689 | S 87% |
| 61 | 13.81 to 13.86 | 0.23 | 0.01 | 0.675 | O 97% |
| 62 | 14.06 to 14.10 | 0.29 | 0.01 | 0.666 | O 95% |
| 63 | 14.43 to 14.49 | 0.26 | 0.02 | 0.652 | O 95% |
| 64 | 14.64 to 14.71 | 0.25 | 0.02 | 0.644 | O 96% |
| 65 | 14.74 to 14.83 | 0.14 | 0.02 | 0.640 | O 95% |
| 66 | 14.91 to 14.97 | 0.15 | 0.02 | 0.634 | O 95% |
| 67 | 15.15 to 15.18 | 0.55 | 0.02 | 0.626 | O 95% |
| 68 | 15.27 to 15.33 | 0.17 | 0.01 | 0.621 | O 80% |
| 69 | 16.02 to 16.06 | 0.66 | 0.00 | 0.594 | O 94% |
| 70 | 16.57 to 16.60 | 0.22 | 0.00 | 0.574 | O 73% |
| 71 | 16.89 to 17.07 | 0.29 | 0.00 | 0.560 | S 84% |
| 72 | 17.49 to 17.51 | 0.10 | 0.00 | 0.541 | O 70% |
| 73 | 17.72 to 17.75 | 0.02 | 0.00 | 0.532 | O 68% |
| 74 | 17.98 to 18.02 | 0.40 | 0.01 | 0.523 | O 71% |
| 75 | 18.35 to 18.40 | 0.26 | 0.01 | 0.510 | O 74% |
| 76 | 18.61 to 18.68 | 0.14 | 0.02 | 0.500 | O 51% |
| 77 | 18.70 to 18.81 | 0.20 | 0.02 | 0.496 | O 74% |
| 78 | 19.12 to 19.16 | 0.21 | 0.02 | 0.483 | O 79% |
| 79 | 19.18 to 19.22 | 0.23 | 0.02 | 0.481 | O 76% |
| 80 | 19.44 to 19.48 | 0.17 | 0.01 | 0.472 | O 80% |
| 81 | 19.53 to 19.59 | 0.15 | 0.02 | 0.469 | O 71% |
| 82 | 19.79 to 19.86 | 0.14 | 0.05 | 0.460 | O 74% |
| 83 | 19.87 to 19.97 | 0.27 | 0.03 | 0.456 | O 76% |
| 84 | 20.03 to 20.10 | 0.20 | 0.02 | 0.451 | O 73% |
| 85 | 20.15 to 20.23 | 0.29 | 0.01 | 0.448 | O 76% |
| 86 | 20.39 to 20.55 | 0.13 | 0.01 | 0.438 | O 76% |
| 87 | 20.93 to 20.97 | 0.38 | 0.00 | 0.423 | O 76% |
| 88 | 21.39 to 21.62 | 0.69 | 0.01 | 0.405 | O 89% |
| 89 | 29.34 to 29.38 | 0.12 | 0.01 | 0.205 | O 79% |
| 90 | 29.40 to 29.52 | 0.18 | 0.01 | 0.203 | O 81% |
| 91 | 30.17 to 30.27 | 0.11 | 0.01 | 0.189 | O 86% |
| 92 | 30.44 to 30.49 | 0.00 | 0.01 | 0.184 | O 91% |
| 93 | 30.95 to 31.05 | 0.19 | 0.01 | 0.175 | O 72% |
| 94 | 31.06 to 31.26 | 0.19 | 0.01 | 0.172 | O 74% |
| 95 | 31.30 to 31.38 | 0.22 | 0.01 | 0.169 | O 79% |
| 96 | 31.46 to 31.59 | 0.22 | 0.01 | 0.166 | O 68% |
| 97 | 32.05 to 32.16 | 0.10 | 0.01 | 0.157 | O 87% |
| 98 | 32.34 to 32.54 | 0.15 | 0.03 | 0.152 | O 67% |
| 99 | 32.56 to 32.78 | 0.15 | 0.03 | 0.149 | O 67% |
| 100 | 32.81 to 32.92 | 0.31 | 0.02 | 0.146 | O 79% |
| 101 | 33.90 to 34.09 | 0.28 | 0.01 | 0.130 | O 58% |
| 102 | 34.05 to 34.27 | 0.29 | 0.02 | 0.128 | O 60% |
| 103 | 34.22 to 34.54 | 0.24 | 0.04 | 0.124 | O 61% |
| 104 | 34.51 to 34.80 | 0.14 | 0.06 | 0.121 | O 60% |
| 105 | 34.78 to 35.03 | 0.27 | 0.03 | 0.118 | O 60% |
| 106 | 35.25 to 35.58 | 0.28 | 0.02 | 0.112 | O 58% |
| 107 | 35.77 to 35.86 | 0.18 | 0.05 | 0.107 | O 58% |
| 108 | 36.13 to 36.50 | 0.24 | 0.04 | 0.102 | O 58% |
| 109 | 36.93 to 37.47 | 0.31 | 0.02 | 0.092 | O 57% |
| 110 | 38.37 to 38.53 | 0.28 | 0.00 | 0.081 | O 60% |
| 111 | 39.16 to 39.23 | 0.12 | 0.00 | 0.075 | O 60% |

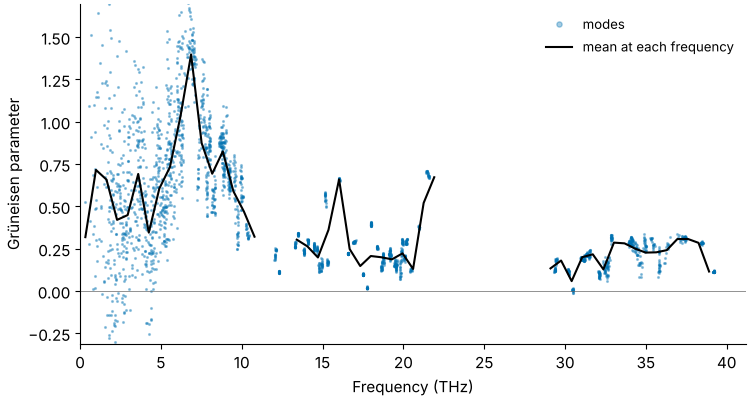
The volume Grüneisen parameters of 2,500 modes of S8 picked at random from the mesh, of which 18 lie outside the plot. A positive one softens as the crystal swells. Modes with a negative one hold 2.9% of the heat capacity at 300 K.

#### Expansion to first order

Warming at a fixed cell builds up a thermal pressure, positive in compression, whose slope with temperature is Σ c·γᵢ/V over the modes, where c is a mode's heat capacity. Letting the cell yield turns that into α = S·Σ c·γ/V. At 300 K, Cv = 1.9717 k per atom and V = 14.213 Å³ per atom, so Cv/V = 1.9153 MPa/K.

| Direction | γ, weighted by heat capacity | Thermal pressure's slope (MPa/K) | α (10⁻⁶/K) |
| --- | --- | --- | --- |
| xx | 0.473 | 0.905 | 1.63 |
| yy | 0.599 | 1.146 | 7.69 |
| zz | 0.590 | 1.131 | 15.10 |
| yz | 0.172 | 0.330 | 4.53 |
| xz | −0.006 | −0.011 | 1.89 |
| xy | −0.048 | −0.092 | 1.85 |

The first three add up to a volume coefficient of 24.4×10⁻⁶/K, and the shears are engineering strains. The tensor's principal values are 1.5, 7.1, 15.8×10⁻⁶/K. Zero-point motion alone swells the static cell by 0.67% in volume. The heat capacity at constant pressure adds T·V·α·C·α, which is 0.0089 k per atom at 300 K.

| T (K) | γ = αBV/Cv | α along a (10⁻⁶/K) | along b | along c | α volume | Volume over the static one (%) | Cp (J/(K mol of atoms)) |
| --- | --- | --- | --- | --- | --- | --- | --- |
| 30 | 0.645 | −0.75 | 0.83 | 2.67 | 2.67 | 0.676 | 1.442 |
| 40 | 0.597 | −0.91 | 1.44 | 3.50 | 4.04 | 0.679 | 2.358 |
| 50 | 0.590 | −0.96 | 1.99 | 4.38 | 5.61 | 0.684 | 3.314 |
| 75 | 0.608 | −0.78 | 3.13 | 6.51 | 9.75 | 0.703 | 5.594 |
| 100 | 0.615 | −0.40 | 4.02 | 8.17 | 13.31 | 0.732 | 7.543 |
| 125 | 0.610 | −0.02 | 4.71 | 9.37 | 16.07 | 0.769 | 9.190 |
| 150 | 0.598 | 0.32 | 5.24 | 10.24 | 18.17 | 0.812 | 10.615 |
| 200 | 0.568 | 0.86 | 6.01 | 11.39 | 21.12 | 0.911 | 12.986 |
| 250 | 0.541 | 1.29 | 6.52 | 12.10 | 23.06 | 1.022 | 14.897 |
| 300 | 0.519 | 1.63 | 6.89 | 12.57 | 24.42 | 1.141 | 16.467 |
| 350 | 0.501 | 1.91 | 7.17 | 12.90 | 25.43 | 1.265 | 17.768 |
| 400 | 0.487 | 2.15 | 7.39 | 13.14 | 26.20 | 1.395 | 18.847 |
| 450 | 0.476 | 2.34 | 7.56 | 13.33 | 26.80 | 1.527 | 19.741 |
| 500 | 0.467 | 2.50 | 7.70 | 13.47 | 27.27 | 1.662 | 20.485 |
| 600 | 0.454 | 2.74 | 7.90 | 13.67 | 27.96 | 1.939 | 21.624 |
| 700 | 0.446 | 2.91 | 8.05 | 13.81 | 28.43 | 2.221 | 22.435 |
| 800 | 0.440 | 3.03 | 8.15 | 13.90 | 28.75 | 2.507 | 23.028 |
| 900 | 0.436 | 3.12 | 8.22 | 13.97 | 28.99 | 2.796 | 23.473 |
| 1000 | 0.433 | 3.18 | 8.27 | 14.02 | 29.17 | 3.086 | 23.818 |

Under 30 K the mesh is too coarse for the few modes that count.

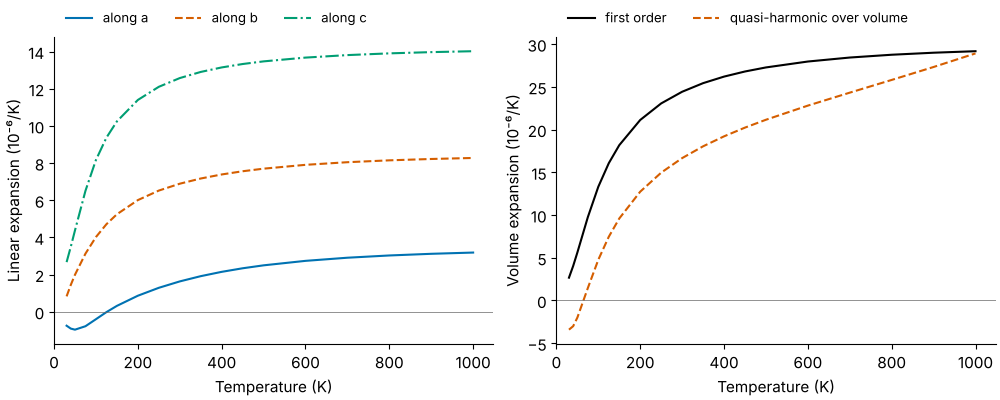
The coefficients of thermal expansion of S8, along the conventional cell's axes to first order (left) and of its volume (right). The quasi-harmonic curve ends where its least free energy leaves the volumes in the fit, or at 1,000 K.

#### The quasi-harmonic approximation over volume

At each of these volumes the cell's shape and the atoms were relaxed in the static potential, and the phonons were calculated again. Energies are in meV per atom, the static one being measured from the static minimum.

| Change (%) | Volume (Å³/atom) | Static energy | Static pressure (GPa) | Lowest mode (THz) | Mean (THz) | Phonons' free energy at 0 K | 300 K | 600 K | 900 K | In the fit |
| --- | --- | --- | --- | --- | --- | --- | --- | --- | --- | --- |
| −3.5 | 13.716 | 2.30 | 1.524 | 0.22 | 14.789 | 91.74 | 64.40 | −14.26 | −126.83 | no |
| −2.0 | 13.929 | 0.73 | 0.839 | 0.22 | 14.728 | 91.36 | 63.81 | −15.24 | −128.23 | no |
| −1.0 | 14.071 | 0.18 | 0.402 | 0.21 | 14.683 | 91.09 | 63.17 | −16.38 | −129.91 | yes |
| 0.0 | 14.213 | 0.00 | 0.000 | 0.22 | 14.653 | 90.90 | 63.13 | −16.36 | −129.84 | yes |
| 1.0 | 14.355 | 0.18 | −0.394 | 0.22 | 14.615 | 90.66 | 62.74 | −17.01 | −130.78 | yes |
| 2.0 | 14.498 | 0.69 | −0.767 | 0.21 | 14.578 | 90.44 | 62.37 | −17.63 | −131.66 | yes |
| 3.5 | 14.711 | 2.07 | −1.289 | 0.21 | 14.524 | 90.10 | 61.81 | −18.58 | −133.04 | yes |
| 5.0 | 14.924 | 4.10 | −1.751 | 0.20 | 14.477 | 89.81 | 61.29 | −19.48 | −134.34 | yes |
| 7.0 | 15.208 | 7.65 | −2.224 | 0.17 | 14.437 | 89.56 | 60.74 | −20.44 | −135.73 | yes |
| 9.5 | 15.564 | 11.43 | −2.546 | 0.18 | 14.356 | 89.06 | 59.85 | −22.00 | −137.99 | no |

Modes that are imaginary or under 0.1 THz are left out of the sums, and take their entropy with them. So the fit uses the longest run of volumes round the static one in which a real lowest mode keeps a third of its frequency, the share that is left out changes by under 0.05%, the cell relaxed, and the results lie on smooth curves.

The static energy is fitted by a third-order Birch–Murnaghan curve, which gives the calculated pressures within 0.05 GPa, and the phonons' free energy by a parabola, which misses it at 300 K by at most 0.136 meV per atom. Their sum F is least at the equilibrium volume. There B = V·∂²F/∂V², α = (∂s/∂V)/B with s the entropy, and Cp = Cv + T·V·B·α².

| T (K) | Volume (Å³/atom) | B (GPa) | α volume (10⁻⁶/K) | The same to first order | Cp (J/(K mol of atoms)) |
| --- | --- | --- | --- | --- | --- |
| 0 | 14.3051 | 41.7 | 0.0 | 0.0 | 0.000 |
| 50 | 14.3037 | 41.5 | −2.0 | 5.6 | 3.337 |
| 75 | 14.3034 | 41.2 | 1.5 | 9.8 | 5.623 |
| 100 | 14.3046 | 41.0 | 4.8 | 13.3 | 7.569 |
| 125 | 14.3068 | 40.7 | 7.5 | 16.1 | 9.211 |
| 150 | 14.3100 | 40.4 | 9.6 | 18.2 | 10.629 |
| 200 | 14.3179 | 39.9 | 12.7 | 21.1 | 12.987 |
| 250 | 14.3279 | 39.4 | 15.0 | 23.1 | 14.886 |
| 300 | 14.3392 | 38.9 | 16.7 | 24.4 | 16.445 |
| 350 | 14.3517 | 38.4 | 18.0 | 25.4 | 17.736 |
| 400 | 14.3651 | 37.9 | 19.2 | 26.2 | 18.804 |
| 450 | 14.3793 | 37.4 | 20.2 | 26.8 | 19.689 |
| 500 | 14.3941 | 36.9 | 21.1 | 27.3 | 20.424 |
| 600 | 14.4259 | 35.8 | 22.8 | 28.0 | 21.548 |
| 700 | 14.4598 | 34.8 | 24.3 | 28.4 | 22.347 |
| 800 | 14.4962 | 33.7 | 25.8 | 28.8 | 22.930 |
| 900 | 14.5348 | 32.6 | 27.3 | 29.0 | 23.372 |
| 1000 | 14.5758 | 31.4 | 28.9 | 29.2 | 23.716 |

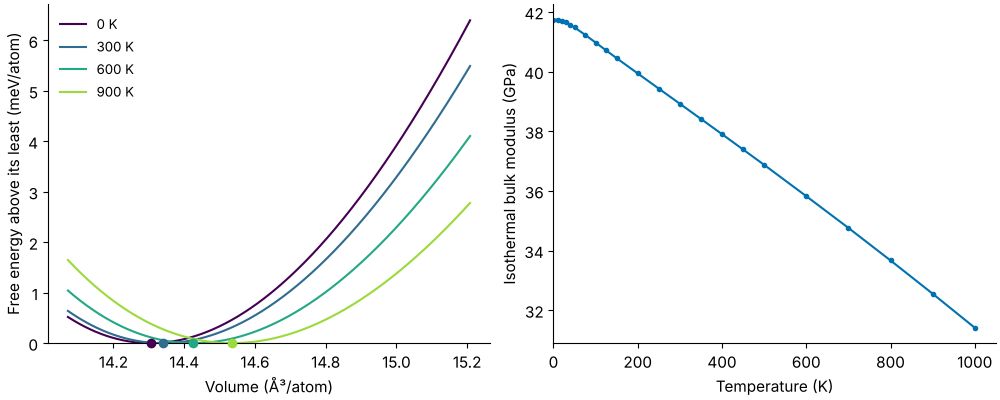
The fitted quasi-harmonic free energy of S8 against volume, each curve measured from its own lowest value, with a dot on each minimum that lies inside the range (left). The bulk modulus is the curvature at the minimum (right).

#### Error bars

The first-order calculation was repeated with a supercell of 1258 atoms, a mesh of 6×6×6 and strains of ±1.0%. Its lowest mode is 0.32 THz. At 300 K the two runs give the following.

| Run | α along a (10⁻⁶/K) | along b | along c | α volume | γ = αBV/Cv | Static B (GPa) | Cp (J/(K mol of atoms)) | Entropy (J/(K mol of atoms)) |
| --- | --- | --- | --- | --- | --- | --- | --- | --- |
| Main | 1.63 | 6.89 | 12.57 | 24.42 | 0.52 | 40.70 | 16.47 | 18.48 |
| Repeated | 2.58 | 6.69 | 5.53 | 17.68 | 0.37 | 39.80 | 16.44 | 18.48 |

The fit over volume was repeated without an outer volume.

| Fit | B (GPa) | α volume (10⁻⁶/K) |
| --- | --- | --- |
| All volumes | 38.92 | 16.66 |
| Without the smallest | 41.94 | 21.83 |
| Without the largest | 35.06 | 16.32 |

| Value | Source | Arithmetic | Change |
| --- | --- | --- | --- |
| Volume expansion, first order (10⁻⁶/K) | supercell, mesh and strain | 17.68 − 24.42 | −6.74 |
| Volume expansion, first order (10⁻⁶/K) | the two theories | 16.66 − 24.42 | −7.76 |
| Volume expansion, quasi-harmonic over volume (10⁻⁶/K) | the two theories | 24.42 − 16.66 | 7.76 |
| Volume expansion, quasi-harmonic over volume (10⁻⁶/K) | the fit's range | 21.83 − 16.66 | 5.17 |
| Grüneisen parameter, αBV/Cv | supercell, mesh and strain | 0.37 − 0.52 | −0.15 |
| Grüneisen parameter, αBV/Cv | the two theories | −7.76 × 0.0213, which is BV/Cv in 10⁶ K | −0.17 |
| Cp (J/(K mol of atoms)) | supercell, mesh and strain | 16.44 − 16.47 | −0.03 |
| Cp (J/(K mol of atoms)) | the expansion's bar | 2 × 10.28/24.42 × 0.07, which is Cp − Cv | 0.06 |
| Vibrational entropy (J/(K mol of atoms)) | supercell, mesh and strain | 18.48 − 18.48 | 0.00 |
| Static bulk modulus (GPa) | supercell, mesh and strain | 39.80 − 40.70 | −0.90 |
| Bulk modulus, quasi-harmonic over volume (GPa) | the fit's range | 35.06 − 38.92 | −3.86 |

A value's bar is the root of the sum of the squares of its changes, and at least one in the last place that is printed.

### The polymorph's values

| At 300 K | Value | Error bar | The bar covers |
| --- | --- | --- | --- |
| Volume expansion, first order (10⁻⁶/K) | 24.4 | ±10.3 | supercell, mesh and strain; the two theories |
| Volume expansion, quasi-harmonic over volume (10⁻⁶/K) | 16.7 | ±9.3 | the two theories; the fit's range |
| Grüneisen parameter, αBV/Cv | 0.52 | ±0.23 | supercell, mesh and strain; the two theories |
| Cp (J/(K mol of atoms)) | 16.47 | ±0.07 | supercell, mesh and strain; the expansion's bar |
| Vibrational entropy (J/(K mol of atoms)) | 18.48 | ±0.01 | supercell, mesh and strain |
| Static bulk modulus (GPa) | 40.7 | ±0.9 | supercell, mesh and strain |
| Bulk modulus, quasi-harmonic over volume (GPa) | 38.9 | ±3.9 | the fit's range |
| Cp (J/(g K)) | 0.391 | ±0.002 | supercell, mesh and strain; the expansion's bar |
| Debye temperature of the hot limit, from the mean square frequency (K) | 1140 | not calculated | nothing |

The linear expansion of S8 at 300 K, to first order and in 10⁻⁶/K, is:

| Run | Along a | Along b | Along c | Least principal value | Middle | Greatest |
| --- | --- | --- | --- | --- | --- | --- |
| Main | 1.6 | 6.9 | 12.6 | 1.5 | 7.1 | 15.8 |
| Repeated with other settings | 2.6 | 6.7 | 5.5 | 2.5 | 4.0 | 11.1 |

No bar covers anharmonicity beyond the quasi-harmonic level or the functional's error. Over all directions, the two runs' linear expansions of S8 differ by up to 7.3 × 10⁻⁶/K, or 51% of the range of the main run's principal values, so the anisotropy isn't resolved. Even at 100 K the two routes give 13.3 and 4.8 × 10⁻⁶/K for S8, so their difference may be partly numerical. The potential has no spins, so magnetic order, its heat capacity and its coupling to the lattice are left out. No separate long-range electric term is added to the phonons, so the splitting of longitudinal from transverse optical modes is missing at Γ and rough near it. Values above room temperature assume that the phase survives. The electrons' heat capacity is left out.

The route over volume fits a parabola to the phonons' free energy and entropy. On the same volumes, other polynomials give:

| T (K) | Fit | Volume expansion (10⁻⁶/K) | Bulk modulus (GPa) |
| --- | --- | --- | --- |
| 300 | Parabola, as above | 16.7 | 38.9 |
| 300 | Cubic | 20.7 | 30.5 |
| 300 | Quartic | 29.6 | 29.6 |

So these quasi-harmonic values hang on the fit's order, which no bar covers. The higher orders also follow the noise more, so they don't replace the parabola's.

## Inelastic neutron scattering of polymorph S8

The phonons here are calculated in the learned interatomic potential that was used for the structure search.

A neutron that creates a phonon loses that phonon's energy, so the scattering at each momentum transfer Q maps the spectrum. For one mode of angular frequency ω and eigenvector e, the strength is |Σ b·exp(−Q·U·Q/2)·(Q·e)/√m|²·(n + 1)·ħ/(2ω). Σ runs over the primitive cell's N atoms, b is the natural element's coherent scattering length in pymatgen's table, U the atom's mean square displacement, m its mass and n the mode's occupation. The dynamical matrix is taken at Q with the atoms' positions in its phases, so e already holds the phase factor through which the atoms interfere. S(Q, E) is the sum of the strengths in an energy bin, averaged over the directions of Q, and divided by N and by the bin's width. Modes under 0.1 THz are left out.

### Polymorph S8

The phonons are the learned potential's, from a supercell of 3108 atoms. In each of 40 shells of Q, 0.25 1/Å thick, 100 vectors were drawn at random. The table gives S(Q, E) in thousandths of fm² per meV and atom, averaged over ranges of Q in 1/Å. Empty rows are skipped. Below the optical modes the scattering comes from few of the vectors, and is the least sure. Warming fills the low modes, but its thermal factor also weakens every one-phonon line, so the warm spectrum can lie under the cold one at high energies.

| Energy (meV) | 20 K, Q 0 to 2 | 20 K, Q 2 to 4 | 20 K, Q 4 to 6 | 20 K, Q 6 to 8 | 20 K, Q 8 to 10 | 300 K, Q 2 to 10 |
| --- | --- | --- | --- | --- | --- | --- |
| 0.0 to 2.6 | 0.4 | 6.3 | 13.3 | 28.2 | 33.7 | 134.9 |
| 2.6 to 5.2 | 3.1 | 25.5 | 60.8 | 115.1 | 180.2 | 383.3 |
| 5.2 to 7.8 | 3.4 | 34.2 | 78.3 | 144.2 | 230.4 | 345.4 |
| 7.8 to 10.4 | 2.6 | 29.9 | 70.0 | 129.8 | 203.2 | 232.7 |
| 10.4 to 13.0 | 2.5 | 28.6 | 69.5 | 124.2 | 192.2 | 175.0 |
| 13.0 to 15.6 | 2.3 | 22.6 | 57.4 | 98.3 | 147.2 | 119.7 |
| 15.6 to 18.2 | 2.2 | 23.8 | 60.2 | 103.5 | 154.4 | 107.7 |
| 18.2 to 20.8 | 2.3 | 23.4 | 60.1 | 98.7 | 151.8 | 96.3 |
| 20.8 to 23.4 | 2.7 | 25.5 | 65.5 | 111.3 | 167.9 | 99.0 |
| 23.4 to 26.0 | 1.8 | 17.4 | 45.2 | 74.3 | 113.5 | 63.4 |
| 26.0 to 28.6 | 1.1 | 9.2 | 24.9 | 42.4 | 63.4 | 34.8 |
| 28.6 to 31.2 | 1.1 | 10.0 | 24.3 | 41.8 | 65.5 | 33.3 |
| 31.2 to 33.7 | 1.9 | 12.5 | 32.8 | 57.2 | 85.9 | 40.8 |
| 33.7 to 36.3 | 1.1 | 10.4 | 25.7 | 42.0 | 66.2 | 30.6 |
| 36.3 to 38.9 | 1.9 | 13.5 | 34.7 | 56.3 | 85.5 | 39.8 |
| 38.9 to 41.5 | 1.2 | 7.9 | 21.2 | 34.3 | 51.1 | 23.2 |
| 41.5 to 44.1 | 0.3 | 2.2 | 5.7 | 10.2 | 14.6 | 6.8 |
| 49.3 to 51.9 | 0.8 | 5.0 | 13.5 | 22.0 | 34.2 | 13.9 |
| 54.5 to 57.1 | 0.5 | 2.6 | 7.2 | 12.7 | 19.1 | 7.6 |
| 57.1 to 59.7 | 0.8 | 4.5 | 12.4 | 20.9 | 30.7 | 11.7 |
| 59.7 to 62.3 | 1.6 | 7.7 | 21.6 | 40.3 | 56.6 | 21.8 |
| 62.3 to 64.9 | 0.7 | 3.3 | 9.9 | 16.9 | 25.0 | 8.5 |
| 64.9 to 67.5 | 0.4 | 1.7 | 5.1 | 9.3 | 13.0 | 5.2 |
| 67.5 to 70.1 | 0.3 | 1.3 | 4.8 | 7.4 | 11.4 | 3.8 |
| 70.1 to 72.7 | 0.3 | 1.3 | 4.6 | 7.1 | 11.4 | 4.1 |
| 72.7 to 75.3 | 0.4 | 2.2 | 7.6 | 12.1 | 19.4 | 6.5 |
| 75.3 to 77.9 | 0.7 | 3.1 | 10.6 | 16.8 | 25.8 | 9.8 |
| 77.9 to 80.5 | 0.6 | 2.7 | 9.4 | 15.2 | 24.8 | 8.6 |
| 80.5 to 83.1 | 0.9 | 4.5 | 15.9 | 26.2 | 39.5 | 14.6 |
| 83.1 to 85.7 | 0.5 | 2.2 | 7.8 | 12.9 | 19.8 | 7.5 |
| 85.7 to 88.3 | 0.3 | 1.0 | 3.7 | 5.8 | 8.9 | 3.4 |
| 88.3 to 90.9 | 0.3 | 1.3 | 3.5 | 6.4 | 10.3 | 4.1 |
| 119.4 to 122.0 | 0.4 | 1.7 | 4.5 | 9.3 | 11.9 | 4.6 |
| 122.0 to 124.6 | 0.0 | 0.0 | 0.1 | 0.1 | 0.3 | 0.1 |
| 124.6 to 127.2 | 0.6 | 1.6 | 5.2 | 10.2 | 13.5 | 5.2 |
| 127.2 to 129.8 | 0.5 | 2.5 | 5.8 | 12.6 | 16.6 | 6.3 |
| 129.8 to 132.4 | 0.1 | 0.9 | 1.8 | 4.1 | 4.8 | 2.0 |
| 132.4 to 135.0 | 0.4 | 2.1 | 4.7 | 10.4 | 13.9 | 5.4 |
| 135.0 to 137.6 | 0.3 | 1.2 | 2.7 | 5.8 | 7.8 | 3.0 |
| 140.2 to 142.8 | 0.2 | 2.5 | 3.9 | 9.5 | 12.4 | 4.8 |
| 142.8 to 145.4 | 0.2 | 1.7 | 2.8 | 6.3 | 8.5 | 3.2 |
| 145.4 to 148.0 | 0.1 | 0.9 | 1.4 | 3.2 | 3.9 | 1.6 |
| 148.0 to 150.6 | 0.1 | 1.5 | 2.2 | 5.1 | 6.8 | 2.6 |
| 150.6 to 153.2 | 0.0 | 0.2 | 0.2 | 0.7 | 0.8 | 0.3 |
| 153.2 to 155.8 | 0.1 | 0.7 | 1.1 | 2.6 | 3.4 | 1.3 |
| 158.4 to 161.0 | 0.1 | 0.8 | 1.2 | 2.9 | 3.7 | 1.4 |
| 161.0 to 163.5 | 0.1 | 0.8 | 1.1 | 2.4 | 3.7 | 1.1 |

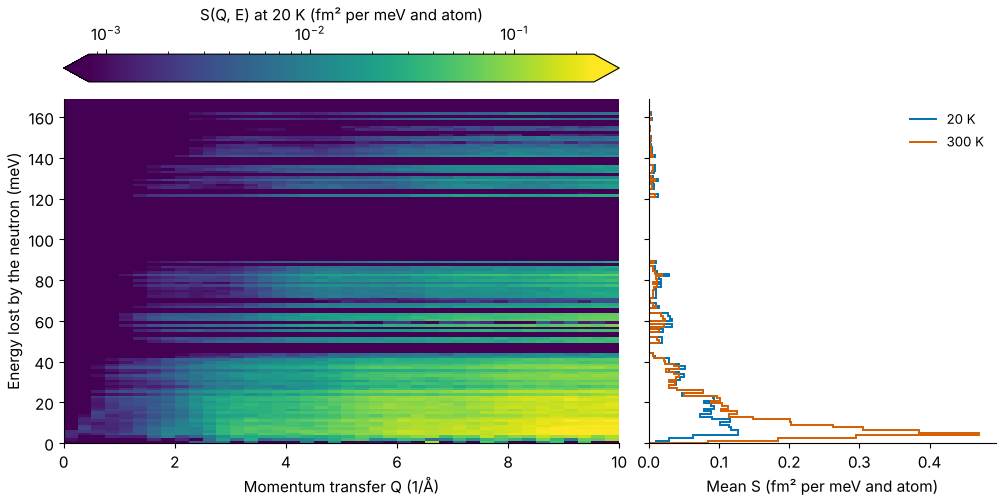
The coherent one-phonon scattering by a powder of S8 at 20 K (left, on a logarithmic scale), and its mean over Q from 2 to 10 1/Å at two temperatures (right). The speckle comes from sampling 100 vectors in each shell of Q.

These are the peaks of the mean spectrum at 20 K. A peak is a bin, 1.30 meV wide, that stands over three combined standard errors above the dip between it and any higher one. The search starts after the first bin that lies wholly above 0.1 THz, and at most the ten highest are listed.

| Energy (meV) | THz | S (fm² per meV and atom) | Standard error of S over ten batches of directions |
| --- | --- | --- | --- |
| 4.5 | 1.10 | 0.1269 | ±0.0024 |
| 11.0 | 2.67 | 0.1164 | ±0.0012 |
| 14.9 | 3.61 | 0.0892 | ±0.0017 |
| 17.5 | 4.24 | 0.0924 | ±0.0017 |
| 21.4 | 5.18 | 0.0930 | ±0.0009 |
| 25.3 | 6.12 | 0.0775 | ±0.0014 |
| 29.2 | 7.06 | 0.0391 | ±0.0004 |
| 33.1 | 8.00 | 0.0501 | ±0.0011 |
| 37.0 | 8.94 | 0.0523 | ±0.0006 |
| 57.8 | 13.97 | 0.0331 | ±0.0007 |

### Limits

The bars cover the sampling alone. Incoherent scattering, absorption, scattering by several phonons and the modes' widths are left out, as is which Q and E an instrument can reach. No separate long-range electric term is added to the phonons, so the splitting of longitudinal from transverse optical modes is missing at Γ and rough near it. The potential has no spins, and magnetic scattering is left out.

## Powder patterns and thermal motion of polymorph S8

DFT here is VASP in r²SCAN+rVV10.

The phonons here are calculated in the learned interatomic potential that was used for the structure search.

A powder pattern is how a laboratory would recognise the phase. The lines' places follow from the cell by Bragg's law, λ = 2d sin θ, and their strengths from the structure factor F = Σ f·exp(−2π² g·U·g)·exp(2πi g·r), summed over the atoms. Here g is the reciprocal vector of length 1/d, r an atom's place, U its tensor of mean square displacements, and f its scattering strength. For X-rays f starts at the atomic number and falls with sin θ/λ, and for neutrons it's a fixed length, which doesn't grow with the atomic number. Both come from standard tables for neutral, natural atoms. The wavelength is set to λ = 1.5406 Å (copper Kα₁) throughout.

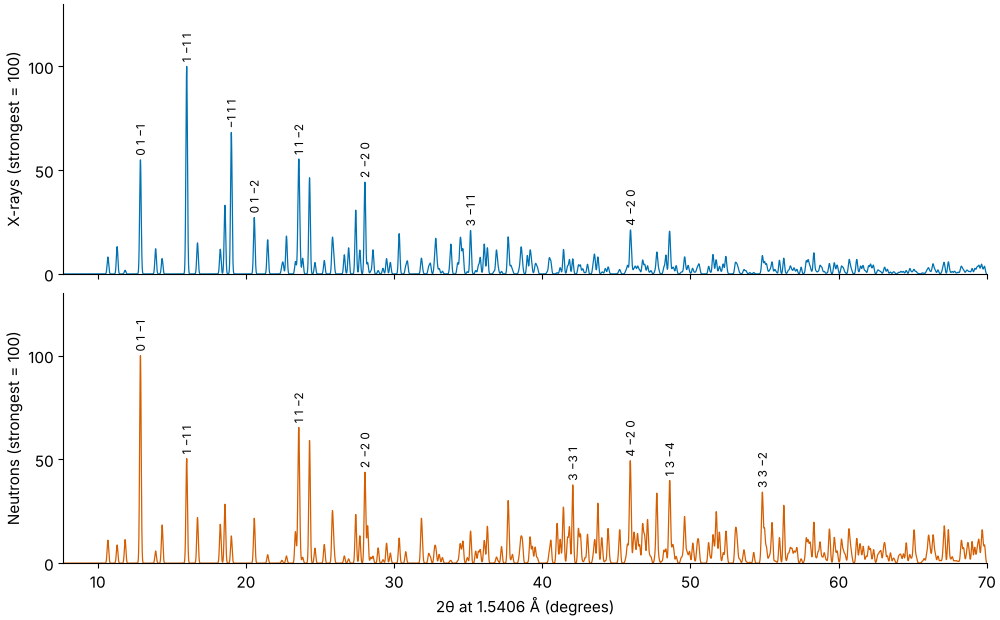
The calculated powder pattern of S8, for X-rays (top) and neutrons (bottom). Lines are given a full width of 0.12°, and some strong peaks are labelled, in the conventional cell of S8, by the reflection that adds the most at their top.

### Polymorph S8

DFT's static cell, in P1, has a = 8.142, b = 8.192 and c = 8.804 Å, with α = 109.1°, β = 93.5° and γ = 104.2°. The thermal strain comes from the learned potential's phonons in twelve strained cells. To first order it is the elastic compliance times Σ E·γ/V, where E is a mode's energy with its zero-point part, γ its Grüneisen tensor and V the volume. At 300 K that gives 0.20%, 0.33% and 0.50% along a, b and c. The cell then has a = 8.158, b = 8.219 and c = 8.848 Å, with α = 108.9°, β = 93.4° and γ = 104.2°, which is 1.1% larger in volume. The fractional coordinates are left as DFT's.

#### Thermal motion

An atom of mass m has U = Σ E·e·e*/(m·ω²), averaged over the mesh's wave vectors and summed over the branches, where E is a mode's energy with its zero-point part and e the atom's part of its eigenvector. These come from the learned potential's harmonic phonons, on a mesh of 8×8×8. A finite mesh misses a little of the longest waves' motion. At 300 K the distinct sites have the following, in Å², with B = 8π²U for the mean.

| Element and Wyckoff letter | x | y | z | Least U | Middle | Greatest | Mean U | B |
| --- | --- | --- | --- | --- | --- | --- | --- | --- |
| O a | 0.1230 | 0.9937 | 0.5425 | 0.0067 | 0.0079 | 0.0195 | 0.0114 | 0.90 |
| O a | 0.4178 | 0.4662 | 0.2550 | 0.0085 | 0.0153 | 0.0192 | 0.0143 | 1.13 |
| O a | 0.6450 | 0.0667 | 0.7091 | 0.0072 | 0.0132 | 0.0171 | 0.0125 | 0.99 |
| O a | 0.2987 | 0.9429 | 0.9948 | 0.0070 | 0.0102 | 0.0166 | 0.0112 | 0.89 |
| O a | 0.9029 | 0.7211 | 0.9109 | 0.0069 | 0.0165 | 0.0253 | 0.0162 | 1.28 |
| O a | 0.8978 | 0.9520 | 0.2475 | 0.0073 | 0.0103 | 0.0153 | 0.0110 | 0.87 |
| O a | 0.6282 | 0.4987 | 0.7919 | 0.0083 | 0.0126 | 0.0169 | 0.0126 | 1.00 |
| O a | 0.1552 | 0.2601 | 0.2866 | 0.0080 | 0.0106 | 0.0206 | 0.0131 | 1.03 |
| O a | 0.9082 | 0.3079 | 0.8270 | 0.0074 | 0.0109 | 0.0224 | 0.0136 | 1.07 |
| O a | 0.1882 | 0.3150 | 0.6485 | 0.0053 | 0.0143 | 0.0378 | 0.0191 | 1.51 |
| O a | 0.9020 | 0.6868 | 0.3185 | 0.0055 | 0.0089 | 0.0208 | 0.0117 | 0.92 |
| O a | 0.5021 | 0.9675 | 0.2173 | 0.0070 | 0.0093 | 0.0159 | 0.0107 | 0.85 |
| O a | 0.3897 | 0.1789 | 0.5011 | 0.0062 | 0.0101 | 0.0151 | 0.0105 | 0.83 |
| O a | 0.7284 | 0.8717 | 0.4379 | 0.0061 | 0.0089 | 0.0154 | 0.0101 | 0.80 |
| O a | 0.3886 | 0.8384 | 0.4599 | 0.0056 | 0.0093 | 0.0128 | 0.0092 | 0.73 |
| O a | 0.3455 | 0.6722 | 0.0204 | 0.0066 | 0.0114 | 0.0171 | 0.0117 | 0.92 |
| O a | 0.6707 | 0.2829 | 0.9815 | 0.0075 | 0.0116 | 0.0193 | 0.0128 | 1.01 |
| O a | 0.1399 | 0.5242 | 0.2231 | 0.0059 | 0.0144 | 0.0176 | 0.0126 | 1.00 |
| O a | 0.8320 | 0.0700 | 0.9320 | 0.0054 | 0.0140 | 0.0179 | 0.0125 | 0.98 |
| O a | 0.6643 | 0.6826 | 0.1493 | 0.0062 | 0.0155 | 0.0196 | 0.0138 | 1.09 |
| O a | 0.2027 | 0.2789 | 0.0279 | 0.0070 | 0.0100 | 0.0138 | 0.0103 | 0.81 |
| O a | 0.7520 | 0.6996 | 0.6522 | 0.0078 | 0.0214 | 0.0400 | 0.0231 | 1.82 |
| O a | 0.3508 | 0.1688 | 0.7686 | 0.0073 | 0.0137 | 0.0222 | 0.0144 | 1.14 |
| O a | 0.1911 | 0.8545 | 0.2051 | 0.0064 | 0.0086 | 0.0123 | 0.0091 | 0.72 |
| S a | 0.7965 | 0.7996 | 0.2839 | 0.0042 | 0.0067 | 0.0096 | 0.0068 | 0.54 |
| S a | 0.3395 | 0.8550 | 0.1074 | 0.0052 | 0.0066 | 0.0079 | 0.0066 | 0.52 |
| S a | 0.7873 | 0.6023 | 0.7531 | 0.0065 | 0.0083 | 0.0111 | 0.0086 | 0.68 |
| S a | 0.2343 | 0.3838 | 0.2068 | 0.0057 | 0.0071 | 0.0109 | 0.0079 | 0.62 |
| S a | 0.7600 | 0.1813 | 0.8627 | 0.0049 | 0.0069 | 0.0088 | 0.0069 | 0.54 |
| S a | 0.2661 | 0.1664 | 0.6172 | 0.0045 | 0.0068 | 0.0112 | 0.0075 | 0.59 |
| S a | 0.1194 | 0.6168 | 0.5775 | 0.0057 | 0.0137 | 0.0257 | 0.0150 | 1.19 |
| S a | 0.7677 | 0.2627 | 0.4412 | 0.0068 | 0.0104 | 0.0197 | 0.0123 | 0.97 |
| Yb a | 0.0413 | 0.0014 | 0.0534 | 0.0056 | 0.0066 | 0.0083 | 0.0068 | 0.54 |
| Yb a | 0.4765 | 0.4371 | 0.9789 | 0.0060 | 0.0067 | 0.0114 | 0.0080 | 0.63 |
| Os a | 0.1548 | 0.7532 | 0.4054 | 0.0046 | 0.0055 | 0.0074 | 0.0058 | 0.46 |
| Os a | 0.5781 | 0.0380 | 0.4698 | 0.0044 | 0.0057 | 0.0073 | 0.0058 | 0.46 |
| Os a | 0.9617 | 0.4220 | 0.6560 | 0.0054 | 0.0068 | 0.0102 | 0.0075 | 0.59 |

| T (K) | Mean U of O | Mean U of S | Mean U of Yb | Mean U of Os |
| --- | --- | --- | --- | --- |
| 0 | 0.0037 | 0.0020 | 0.0011 | 0.0009 |
| 100 | 0.0057 | 0.0036 | 0.0027 | 0.0023 |
| 200 | 0.0091 | 0.0062 | 0.0050 | 0.0043 |
| 300 | 0.0128 | 0.0090 | 0.0074 | 0.0063 |
| 400 | 0.0167 | 0.0117 | 0.0099 | 0.0084 |
| 600 | 0.0245 | 0.0174 | 0.0147 | 0.0126 |
| 900 | 0.0364 | 0.0259 | 0.0221 | 0.0189 |

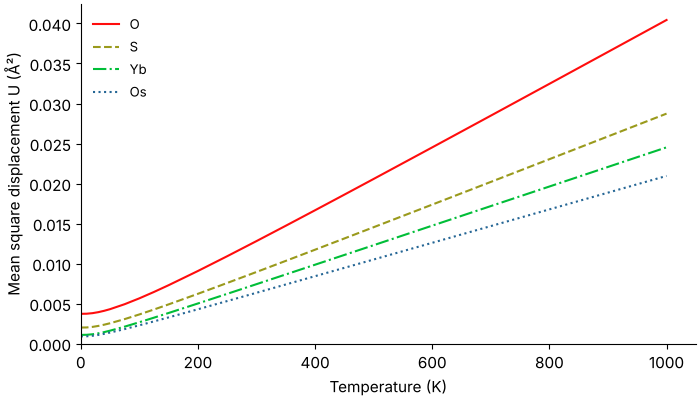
The harmonic mean square displacement along one direction in S8, averaged over directions and over each element's atoms. What remains at 0 K is zero-point motion.

#### The strongest X-ray line, worked through

For 1 −1 1, d = 5.5329 Å, so 2θ = 16.01° and sin θ/λ = 0.0904 per Å. Each element's sum is over its atoms in the calculated cell of 37, and holds their phases and thermal factors.

| Element | f (electrons) | Sum, real part | Imaginary part |
| --- | --- | --- | --- |
| O | 7.37 | −0.431 | −0.156 |
| S | 14.47 | 1.485 | −0.060 |
| Yb | 66.52 | 1.816 | 0.665 |
| Os | 72.54 | 1.676 | 0.066 |

Adding f times each sum gives |F| = 264.9 electrons. The line's strength is |F|² times the number of equivalent reflections, 2, times the Lorentz and polarisation factor (1 + cos²2θ)/(sin²θ·cos θ) = 100.2. Neutrons have the same form without the factor 1 + cos²2θ.

#### Lines

From 2θ = 3.1° to 70°, 397 distinct reflections reach 1% of the strongest for X-rays or for neutrons. These are the 150 strongest. Reflections that overlap are listed apart.

| h k l | d (Å) | 2θ (°) | Equivalents | X-ray F (electrons) | X-ray strength (strongest = 100) | Neutron F (fm) | Neutron strength (strongest = 100) |
| --- | --- | --- | --- | --- | --- | --- | --- |
| 0 0 1 | 8.2708 | 10.69 | 2 | 50.2 | 8.1 | 13.5 | 11.1 |
| 1 0 0 | 7.8170 | 11.31 | 2 | 67.5 | 13.2 | 12.7 | 8.8 |
| 0 1 0 | 7.4617 | 11.85 | 2 | 25.9 | 1.8 | 15.2 | 11.3 |
| 0 1 −1 | 6.8658 | 12.88 | 2 | 157.5 | 55.0 | 48.9 | 100.0 |
| 1 −1 0 | 6.3616 | 13.91 | 2 | 80.0 | 12.2 | 12.8 | 5.9 |
| 1 0 −1 | 6.1685 | 14.35 | 2 | 64.6 | 7.4 | 23.3 | 18.4 |
| 1 −1 1 | 5.5329 | 16.01 | 2 | 264.9 | 100.0 | 43.0 | 50.4 |
| 1 0 1 | 5.2935 | 16.73 | 2 | 107.3 | 15.0 | 29.7 | 22.0 |
| 1 1 −1 | 4.8512 | 18.27 | 2 | 104.7 | 11.9 | 29.8 | 18.7 |
| 0 1 1 | 4.7703 | 18.59 | 2 | 163.8 | 28.1 | 35.4 | 25.5 |
| −1 1 1 | 4.6630 | 19.02 | 2 | 261.1 | 68.2 | 25.9 | 13.1 |
| 0 1 −2 | 4.3152 | 20.57 | 2 | 178.8 | 27.2 | 36.0 | 21.6 |
| 0 0 2 | 4.1354 | 21.47 | 2 | 145.4 | 16.5 | 16.3 | 4.1 |
| 2 0 0 | 3.9085 | 22.73 | 2 | 111.8 | 8.6 | 12.3 | 2.1 |
| 1 −2 1 | 3.9054 | 22.75 | 2 | 96.4 | 6.4 | 6.5 | 0.6 |
| 1 −2 0 | 3.8076 | 23.34 | 2 | 95.3 | 5.9 | 33.9 | 15.1 |
| 1 −1 2 | 3.7835 | 23.49 | 2 | 92.6 | 5.5 | 24.0 | 7.5 |
| 1 1 −2 | 3.7721 | 23.57 | 2 | 271.1 | 47.1 | 67.1 | 57.8 |
| 2 0 −1 | 3.7616 | 23.63 | 2 | 149.2 | 14.2 | 29.8 | 11.3 |
| 0 2 0 | 3.7309 | 23.83 | 2 | 109.9 | 7.6 | 15.0 | 2.8 |
| 1 1 1 | 3.6605 | 24.30 | 2 | 277.6 | 46.3 | 69.8 | 59.0 |
| 2 −1 1 | 3.6073 | 24.66 | 2 | 97.4 | 5.5 | 24.8 | 7.2 |
| −2 1 1 | 3.5187 | 25.29 | 2 | 108.1 | 6.5 | 28.3 | 9.0 |
| 1 0 2 | 3.4453 | 25.84 | 2 | 176.0 | 16.4 | 47.1 | 23.9 |
| 0 2 −2 | 3.4329 | 25.93 | 2 | 113.6 | 6.8 | 26.4 | 7.4 |
| 2 0 1 | 3.3429 | 26.64 | 2 | 136.6 | 9.2 | 18.5 | 3.5 |
| 1 −2 2 | 3.3078 | 26.93 | 2 | 161.3 | 12.6 | 14.4 | 2.1 |
| 1 2 −1 | 3.2509 | 27.41 | 2 | 256.9 | 30.8 | 49.4 | 23.4 |
| 2 1 −1 | 3.2191 | 27.69 | 2 | 154.3 | 10.9 | 34.5 | 11.2 |
| 2 −2 0 | 3.1808 | 28.03 | 2 | 312.9 | 43.5 | 65.9 | 40.0 |
| 0 1 2 | 3.1755 | 28.08 | 2 | 48.1 | 1.0 | 24.7 | 5.6 |
| 2 −2 1 | 3.1602 | 28.22 | 2 | 111.6 | 5.5 | 44.3 | 17.9 |
| 2 1 0 | 3.1211 | 28.58 | 2 | 164.9 | 11.6 | 19.4 | 3.3 |
| 2 0 −2 | 3.0842 | 28.93 | 2 | 62.9 | 1.6 | 29.1 | 7.4 |
| 0 2 1 | 3.0262 | 29.49 | 2 | 135.9 | 7.4 | 33.9 | 9.6 |
| 0 1 −3 | 2.9433 | 30.34 | 2 | 227.4 | 19.4 | 39.0 | 12.1 |
| 2 1 −2 | 2.8918 | 30.90 | 2 | 128.8 | 6.0 | 3.0 | 0.1 |
| −2 2 1 | 2.8085 | 31.84 | 2 | 137.3 | 6.4 | 51.2 | 19.0 |
| 1 0 −3 | 2.7336 | 32.73 | 2 | 123.0 | 4.8 | 30.6 | 6.4 |
| 1 −3 1 | 2.7279 | 32.80 | 2 | 155.0 | 7.6 | 13.5 | 1.3 |
| 1 1 2 | 2.7262 | 32.83 | 2 | 157.1 | 7.8 | 26.6 | 4.8 |
| 2 0 2 | 2.6468 | 33.84 | 2 | 212.0 | 13.3 | 12.3 | 1.0 |
| 3 0 −1 | 2.6012 | 34.45 | 2 | 191.7 | 10.5 | 33.4 | 7.0 |
| −3 1 1 | 2.5970 | 34.51 | 2 | 183.4 | 9.6 | 22.6 | 3.2 |
| 1 2 1 | 2.5864 | 34.65 | 2 | 182.9 | 9.4 | 35.2 | 7.7 |
| 3 −1 1 | 2.5502 | 35.16 | 2 | 277.1 | 20.9 | 50.6 | 15.4 |
| 1 2 −3 | 2.5262 | 35.51 | 2 | 77.6 | 1.6 | 31.3 | 5.8 |
| 2 −3 1 | 2.5052 | 35.82 | 2 | 172.7 | 7.8 | 33.0 | 6.3 |
| 0 3 0 | 2.4872 | 36.08 | 2 | 198.1 | 10.1 | 32.7 | 6.2 |
| −1 2 2 | 2.4730 | 36.30 | 2 | 222.8 | 12.6 | 55.9 | 17.7 |
| 2 0 −3 | 2.4339 | 36.90 | 2 | 203.3 | 10.1 | 21.8 | 2.6 |
| 2 1 −3 | 2.4119 | 37.25 | 2 | 71.0 | 1.2 | 38.3 | 7.9 |
| 2 2 0 | 2.3852 | 37.68 | 2 | 163.4 | 6.3 | 52.7 | 14.7 |
| 0 2 2 | 2.3851 | 37.68 | 2 | 170.2 | 6.8 | 23.5 | 2.9 |
| 3 0 1 | 2.3836 | 37.71 | 2 | 28.6 | 0.2 | 37.8 | 7.6 |
| −1 1 3 | 2.3819 | 37.74 | 2 | 173.6 | 7.0 | 38.7 | 7.9 |
| −2 2 2 | 2.3315 | 38.59 | 2 | 191.5 | 8.2 | 32.3 | 5.3 |
| −3 2 1 | 2.3270 | 38.66 | 2 | 135.6 | 4.1 | 42.4 | 9.1 |
| 1 3 −2 | 2.3080 | 38.99 | 2 | 202.2 | 8.9 | 7.6 | 0.3 |
| −3 1 2 | 2.2979 | 39.17 | 2 | 200.3 | 8.6 | 48.3 | 11.5 |
| 0 3 −3 | 2.2886 | 39.34 | 2 | 35.7 | 0.3 | 38.7 | 7.4 |
| 1 −3 3 | 2.2789 | 39.51 | 2 | 114.5 | 2.8 | 38.0 | 7.0 |
| 3 −2 2 | 2.2213 | 40.58 | 2 | 159.9 | 5.1 | 35.0 | 5.7 |
| 0 1 −4 | 2.2011 | 40.97 | 2 | 37.3 | 0.3 | 40.5 | 7.5 |
| 1 3 0 | 2.1987 | 41.02 | 2 | 44.8 | 0.4 | 54.8 | 13.7 |
| −2 3 1 | 2.1889 | 41.21 | 2 | 125.1 | 3.0 | 50.4 | 11.5 |
| 0 3 1 | 2.1803 | 41.38 | 2 | 33.2 | 0.2 | 36.3 | 5.9 |
| 2 2 −3 | 2.1774 | 41.44 | 2 | 248.3 | 11.7 | 72.6 | 23.6 |
| 1 1 −4 | 2.1639 | 41.71 | 2 | 138.2 | 3.6 | 51.2 | 11.6 |
| 0 2 −4 | 2.1576 | 41.83 | 2 | 191.9 | 6.8 | 62.1 | 17.0 |
| 3 −3 1 | 2.1466 | 42.06 | 2 | 199.1 | 7.3 | 93.0 | 37.7 |
| 1 2 2 | 2.1282 | 42.44 | 2 | 152.7 | 4.2 | 61.5 | 16.2 |
| 1 3 −3 | 2.1223 | 42.56 | 2 | 146.4 | 3.8 | 48.2 | 9.9 |
| 2 −3 3 | 2.0993 | 43.05 | 2 | 163.9 | 4.7 | 57.7 | 13.9 |
| 1 −1 4 | 2.0763 | 43.55 | 2 | 170.6 | 4.9 | 46.9 | 9.0 |
| 0 0 4 | 2.0677 | 43.74 | 2 | 113.5 | 2.2 | 57.5 | 13.4 |
| 3 0 2 | 2.0673 | 43.75 | 2 | 178.7 | 5.4 | 48.8 | 9.7 |
| 3 1 1 | 2.0664 | 43.77 | 2 | 66.3 | 0.7 | 39.8 | 6.4 |
| 3 0 −3 | 2.0562 | 44.00 | 2 | 40.6 | 0.3 | 50.3 | 10.2 |
| 3 −3 2 | 2.0375 | 44.43 | 2 | 106.1 | 1.8 | 56.1 | 12.5 |
| 3 1 −3 | 2.0030 | 45.23 | 2 | 107.1 | 1.8 | 62.1 | 14.8 |
| 2 3 −2 | 1.9754 | 45.90 | 2 | 76.5 | 0.9 | 56.8 | 12.1 |
| 4 −2 0 | 1.9735 | 45.95 | 2 | 256.0 | 9.9 | 86.2 | 27.8 |
| −3 3 1 | 1.9726 | 45.97 | 2 | 206.0 | 6.4 | 45.5 | 7.7 |
| 0 3 −4 | 1.9644 | 46.18 | 2 | 115.7 | 2.0 | 57.1 | 12.1 |
| 4 0 0 | 1.9542 | 46.43 | 2 | 33.3 | 0.2 | 47.9 | 8.4 |
| 4 −1 1 | 1.9484 | 46.57 | 2 | 108.5 | 1.7 | 47.9 | 8.4 |
| 1 −3 4 | 1.9408 | 46.77 | 2 | 204.5 | 6.0 | 67.4 | 16.4 |
| −1 3 2 | 1.9374 | 46.86 | 2 | 102.4 | 1.5 | 44.0 | 7.0 |
| 3 −2 3 | 1.9348 | 46.92 | 2 | 151.9 | 3.3 | 49.5 | 8.8 |
| 1 0 4 | 1.9278 | 47.10 | 2 | 165.7 | 3.9 | 76.2 | 20.8 |
| 2 −4 0 | 1.9038 | 47.73 | 2 | 257.2 | 9.1 | 94.9 | 31.5 |
| 2 2 −4 | 1.8861 | 48.21 | 2 | 152.0 | 3.1 | 41.8 | 6.0 |
| 0 4 −3 | 1.8813 | 48.34 | 2 | 258.3 | 8.9 | 42.6 | 6.2 |
| 2 3 0 | 1.8738 | 48.55 | 2 | 203.6 | 5.5 | 56.5 | 10.8 |
| −1 1 4 | 1.8723 | 48.59 | 2 | 191.7 | 4.9 | 47.1 | 7.5 |
| 1 3 −4 | 1.8713 | 48.61 | 2 | 265.8 | 9.4 | 75.8 | 19.5 |
| 2 3 −3 | 1.8704 | 48.64 | 2 | 140.0 | 2.6 | 48.7 | 8.0 |
| 0 4 0 | 1.8654 | 48.78 | 2 | 125.1 | 2.1 | 45.2 | 6.9 |
| 0 3 2 | 1.8624 | 48.86 | 2 | 139.2 | 2.5 | 41.3 | 5.7 |
| 2 1 3 | 1.8364 | 49.60 | 2 | 242.4 | 7.4 | 80.9 | 21.5 |
| 4 1 −1 | 1.8176 | 50.15 | 2 | 91.1 | 1.0 | 49.4 | 7.9 |
| 1 4 −1 | 1.8058 | 50.50 | 2 | 109.2 | 1.4 | 44.2 | 6.2 |
| 4 −2 2 | 1.8036 | 50.56 | 2 | 165.7 | 3.3 | 44.0 | 6.1 |
| 3 −4 2 | 1.7816 | 51.23 | 2 | 166.7 | 3.3 | 46.4 | 6.7 |
| 4 1 0 | 1.7726 | 51.52 | 2 | 276.9 | 8.9 | 63.1 | 12.3 |
| −1 4 1 | 1.7660 | 51.72 | 2 | 188.6 | 4.1 | 65.9 | 13.3 |
| 3 0 3 | 1.7645 | 51.77 | 2 | 66.9 | 0.5 | 45.4 | 6.3 |
| −4 2 2 | 1.7593 | 51.93 | 2 | 122.6 | 1.7 | 55.9 | 9.5 |
| 0 2 −5 | 1.7578 | 51.98 | 2 | 134.0 | 2.0 | 45.6 | 6.3 |
| 3 2 1 | 1.7453 | 52.38 | 2 | 260.0 | 7.5 | 64.3 | 12.4 |
| 1 1 −5 | 1.7432 | 52.45 | 2 | 131.3 | 1.9 | 44.6 | 6.0 |
| 1 2 −5 | 1.7258 | 53.02 | 2 | 159.3 | 2.8 | 45.4 | 6.1 |
| 4 0 −3 | 1.7227 | 53.12 | 2 | 165.6 | 3.0 | 58.1 | 9.9 |
| 3 3 −2 | 1.6724 | 54.85 | 2 | 258.2 | 6.7 | 93.4 | 24.3 |
| 4 0 2 | 1.6714 | 54.88 | 2 | 137.4 | 1.9 | 53.4 | 7.9 |
| −3 1 4 | 1.6682 | 55.00 | 2 | 194.6 | 3.8 | 64.9 | 11.7 |
| 3 −2 4 | 1.6647 | 55.13 | 2 | 212.5 | 4.5 | 51.1 | 7.2 |
| 0 0 5 | 1.6542 | 55.51 | 2 | 160.9 | 2.5 | 54.1 | 8.0 |
| 2 −4 4 | 1.6539 | 55.52 | 2 | 156.6 | 2.4 | 55.2 | 8.3 |
| 1 −5 2 | 1.6406 | 56.01 | 2 | 262.0 | 6.6 | 67.6 | 12.3 |
| −2 3 3 | 1.6329 | 56.30 | 2 | 235.3 | 5.2 | 82.1 | 18.0 |
| 2 2 −5 | 1.6210 | 56.74 | 2 | 193.1 | 3.5 | 47.0 | 5.8 |
| 2 −5 2 | 1.6181 | 56.86 | 2 | 122.4 | 1.4 | 47.6 | 5.9 |
| 4 −3 3 | 1.5935 | 57.82 | 2 | 240.4 | 5.2 | 62.0 | 9.8 |
| 5 0 −1 | 1.5807 | 58.33 | 2 | 195.5 | 3.3 | 67.6 | 11.5 |
| 1 0 5 | 1.5707 | 58.74 | 2 | 182.9 | 2.9 | 55.5 | 7.7 |
| −5 1 2 | 1.5557 | 59.36 | 2 | 215.0 | 3.9 | 69.2 | 11.8 |
| −3 3 3 | 1.5543 | 59.42 | 2 | 148.3 | 1.8 | 54.4 | 7.3 |
| 1 −5 0 | 1.5480 | 59.68 | 2 | 100.3 | 0.8 | 50.6 | 6.2 |
| −1 1 5 | 1.5367 | 60.17 | 2 | 129.6 | 1.4 | 49.1 | 5.8 |
| 3 −5 1 | 1.5358 | 60.21 | 2 | 173.1 | 2.4 | 50.7 | 6.2 |
| 2 3 2 | 1.5245 | 60.70 | 2 | 203.6 | 3.3 | 56.1 | 7.5 |
| 4 1 −4 | 1.5224 | 60.79 | 2 | 159.4 | 2.0 | 51.5 | 6.3 |
| 4 1 2 | 1.5126 | 61.23 | 2 | 200.4 | 3.2 | 53.5 | 6.7 |
| −2 1 5 | 1.5085 | 61.41 | 2 | 92.7 | 0.7 | 51.4 | 6.2 |
| 1 −5 4 | 1.5030 | 61.66 | 2 | 176.0 | 2.4 | 55.7 | 7.2 |
| 5 0 1 | 1.4953 | 62.02 | 2 | 216.4 | 3.6 | 58.4 | 7.9 |
| −5 3 1 | 1.4878 | 62.36 | 2 | 187.4 | 2.6 | 49.7 | 5.7 |
| 4 −3 4 | 1.4421 | 64.57 | 2 | 130.6 | 1.2 | 57.9 | 7.3 |
| 3 −3 5 | 1.4316 | 65.10 | 2 | 140.6 | 1.4 | 77.9 | 13.0 |
| 3 4 −1 | 1.4071 | 66.38 | 2 | 174.7 | 2.0 | 59.4 | 7.4 |
| 3 −5 4 | 1.3934 | 67.12 | 2 | 219.5 | 3.1 | 68.6 | 9.7 |
| 3 2 3 | 1.3882 | 67.41 | 2 | 166.0 | 1.8 | 61.3 | 7.7 |
| −2 2 5 | 1.3724 | 68.29 | 2 | 183.2 | 2.1 | 67.1 | 9.0 |
| −5 4 1 | 1.3599 | 69.01 | 2 | 161.7 | 1.6 | 58.4 | 6.8 |
| 5 2 −2 | 1.3569 | 69.18 | 2 | 145.0 | 1.3 | 55.7 | 6.1 |
| 2 3 −6 | 1.3483 | 69.68 | 2 | 111.4 | 0.7 | 53.9 | 5.7 |
| 3 3 2 | 1.3480 | 69.70 | 2 | 135.7 | 1.1 | 55.6 | 6.0 |
| 2 −6 1 | 1.3454 | 69.86 | 2 | 190.7 | 2.2 | 56.5 | 6.2 |

### Limits

Texture, absorption, anomalous scattering and diffuse scattering are left out. The neutron pattern is the nuclei's alone, with no magnetic lines. No separate long-range electric term is added to the phonons, so the splitting of longitudinal from transverse optical modes is missing at Γ and rough near it.

## Local structure and the atoms' vibrations of polymorph S8

The phonons here are calculated in the learned interatomic potential that was used for the structure search.

Total scattering and X-ray absorption fine structure see distances between atoms, blurred by vibration. Neighbours tend to move together, so the blur is less than their separate motions would give. For two atoms joined by the unit vector d, the mean square relative displacement is σ² = d·U₁·d + d·U₂·d − 2⟨(d·u₁)(d·u₂)⟩, where U is an atom's own mean square displacement and the last term is summed over all the phonons with their phases.

### Polymorph S8

The phonons are the learned potential's, from a supercell of 3108 atoms and a mesh of 8×8×8 wave vectors. Distances are those of its static structure, with no thermal expansion.

#### Near contacts

Each row is a set of contacts that symmetry makes equal, in the first shell of its two elements. Two elements are listed if their shortest distance is within 1.25 times the larger of their nearest-neighbour distances. A shell ends at the widest gap in their distances that begins within 1.35 times the shortest. σ² is in Å². The last column is the share of the two atoms' separate motion at 300 K that their moving together removes.

| Pair | Length (Å) | In the primitive cell | σ² at 20 K | σ² at 100 K | σ² at 200 K | σ² at 300 K | σ² at 450 K | σ² at 600 K | Correlation |
| --- | --- | --- | --- | --- | --- | --- | --- | --- | --- |
| S–O | 1.427 | 1 | 0.0012 | 0.0012 | 0.0012 | 0.0012 | 0.0013 | 0.0014 | 92% |
| S–O | 1.443 | 1 | 0.0013 | 0.0013 | 0.0013 | 0.0013 | 0.0014 | 0.0015 | 90% |
| S–O | 1.453 | 1 | 0.0013 | 0.0013 | 0.0014 | 0.0014 | 0.0014 | 0.0016 | 92% |
| S–O | 1.456 | 1 | 0.0014 | 0.0014 | 0.0014 | 0.0014 | 0.0015 | 0.0016 | 90% |
| S–O | 1.457 | 1 | 0.0014 | 0.0014 | 0.0014 | 0.0014 | 0.0015 | 0.0017 | 88% |
| S–O | 1.457 | 1 | 0.0014 | 0.0014 | 0.0014 | 0.0014 | 0.0014 | 0.0016 | 94% |
| S–O | 1.461 | 1 | 0.0014 | 0.0014 | 0.0014 | 0.0014 | 0.0015 | 0.0016 | 91% |
| S–O | 1.461 | 1 | 0.0014 | 0.0014 | 0.0014 | 0.0014 | 0.0015 | 0.0016 | 91% |
| S–O | 1.462 | 1 | 0.0014 | 0.0014 | 0.0014 | 0.0014 | 0.0015 | 0.0016 | 87% |
| S–O | 1.464 | 1 | 0.0014 | 0.0014 | 0.0014 | 0.0014 | 0.0015 | 0.0017 | 91% |
| S–O | 1.466 | 1 | 0.0014 | 0.0014 | 0.0014 | 0.0014 | 0.0015 | 0.0017 | 90% |
| S–O | 1.470 | 1 | 0.0014 | 0.0014 | 0.0014 | 0.0014 | 0.0015 | 0.0017 | 89% |
| S–O | 1.474 | 1 | 0.0015 | 0.0015 | 0.0015 | 0.0015 | 0.0016 | 0.0018 | 89% |
| S–O | 1.477 | 1 | 0.0015 | 0.0015 | 0.0015 | 0.0015 | 0.0016 | 0.0018 | 90% |
| S–O | 1.478 | 1 | 0.0015 | 0.0015 | 0.0015 | 0.0015 | 0.0016 | 0.0018 | 89% |
| S–O | 1.480 | 1 | 0.0015 | 0.0015 | 0.0015 | 0.0015 | 0.0016 | 0.0018 | 90% |
| S–O | 1.481 | 1 | 0.0015 | 0.0015 | 0.0015 | 0.0015 | 0.0016 | 0.0018 | 90% |
| S–O | 1.486 | 1 | 0.0015 | 0.0015 | 0.0016 | 0.0016 | 0.0017 | 0.0019 | 90% |
| S–O | 1.492 | 1 | 0.0015 | 0.0015 | 0.0015 | 0.0016 | 0.0017 | 0.0018 | 91% |
| S–O | 1.496 | 1 | 0.0016 | 0.0016 | 0.0016 | 0.0016 | 0.0017 | 0.0019 | 88% |
| S–O | 1.499 | 1 | 0.0015 | 0.0015 | 0.0015 | 0.0016 | 0.0017 | 0.0019 | 90% |
| S–O | 1.511 | 1 | 0.0016 | 0.0016 | 0.0016 | 0.0016 | 0.0018 | 0.0020 | 92% |
| S–O | 1.513 | 1 | 0.0016 | 0.0016 | 0.0017 | 0.0017 | 0.0019 | 0.0021 | 87% |
| Yb–O | 2.137 | 1 | 0.0022 | 0.0024 | 0.0028 | 0.0035 | 0.0046 | 0.0058 | 74% |
| Yb–O | 2.169 | 1 | 0.0021 | 0.0022 | 0.0028 | 0.0035 | 0.0047 | 0.0060 | 75% |
| Yb–O | 2.183 | 1 | 0.0023 | 0.0024 | 0.0030 | 0.0037 | 0.0049 | 0.0063 | 77% |
| Yb–O | 2.190 | 1 | 0.0024 | 0.0026 | 0.0033 | 0.0042 | 0.0057 | 0.0073 | 77% |
| Yb–O | 2.207 | 1 | 0.0023 | 0.0025 | 0.0033 | 0.0042 | 0.0057 | 0.0073 | 67% |
| Yb–O | 2.213 | 1 | 0.0026 | 0.0028 | 0.0035 | 0.0045 | 0.0061 | 0.0078 | 73% |
| Yb–O | 2.255 | 1 | 0.0029 | 0.0032 | 0.0041 | 0.0053 | 0.0073 | 0.0094 | 69% |
| Yb–O | 2.288 | 1 | 0.0031 | 0.0033 | 0.0041 | 0.0052 | 0.0071 | 0.0091 | 69% |
| Yb–O | 2.303 | 1 | 0.0034 | 0.0036 | 0.0045 | 0.0059 | 0.0081 | 0.0105 | 66% |
| Yb–O | 2.348 | 1 | 0.0029 | 0.0036 | 0.0052 | 0.0071 | 0.0100 | 0.0130 | 53% |
| Yb–O | 2.387 | 1 | 0.0043 | 0.0049 | 0.0069 | 0.0094 | 0.0134 | 0.0176 | 62% |
| Yb–O | 2.416 | 1 | 0.0040 | 0.0047 | 0.0066 | 0.0089 | 0.0126 | 0.0165 | 45% |
| Yb–O | 2.430 | 1 | 0.0042 | 0.0050 | 0.0073 | 0.0100 | 0.0143 | 0.0187 | 43% |
| Yb–O | 2.482 | 1 | 0.0038 | 0.0049 | 0.0071 | 0.0098 | 0.0140 | 0.0183 | 31% |
| Os–O | 1.854 | 1 | 0.0017 | 0.0018 | 0.0019 | 0.0021 | 0.0025 | 0.0031 | 80% |
| Os–O | 1.903 | 1 | 0.0023 | 0.0024 | 0.0028 | 0.0034 | 0.0045 | 0.0057 | 73% |
| Os–O | 2.014 | 1 | 0.0019 | 0.0019 | 0.0021 | 0.0025 | 0.0031 | 0.0038 | 79% |
| Os–O | 2.024 | 1 | 0.0019 | 0.0019 | 0.0022 | 0.0026 | 0.0033 | 0.0040 | 80% |
| Os–O | 2.031 | 1 | 0.0020 | 0.0021 | 0.0023 | 0.0027 | 0.0035 | 0.0043 | 79% |
| Os–O | 2.033 | 1 | 0.0020 | 0.0020 | 0.0023 | 0.0027 | 0.0034 | 0.0042 | 77% |
| Os–O | 2.064 | 1 | 0.0021 | 0.0022 | 0.0025 | 0.0031 | 0.0040 | 0.0051 | 78% |
| Os–O | 2.076 | 1 | 0.0020 | 0.0021 | 0.0025 | 0.0031 | 0.0040 | 0.0050 | 78% |
| Os–O | 2.103 | 1 | 0.0022 | 0.0023 | 0.0027 | 0.0032 | 0.0042 | 0.0052 | 73% |
| Os–O | 2.111 | 1 | 0.0022 | 0.0023 | 0.0027 | 0.0033 | 0.0044 | 0.0055 | 76% |
| Os–O | 2.192 | 1 | 0.0028 | 0.0031 | 0.0041 | 0.0054 | 0.0074 | 0.0096 | 65% |
| Os–O | 2.203 | 1 | 0.0025 | 0.0030 | 0.0041 | 0.0055 | 0.0076 | 0.0099 | 66% |
| Os–S | 2.130 | 1 | 0.0013 | 0.0014 | 0.0016 | 0.0019 | 0.0025 | 0.0032 | 83% |
| Os–S | 2.157 | 1 | 0.0014 | 0.0015 | 0.0018 | 0.0023 | 0.0030 | 0.0039 | 84% |
| Os–S | 2.202 | 1 | 0.0015 | 0.0016 | 0.0018 | 0.0022 | 0.0029 | 0.0037 | 89% |
| Os–S | 2.209 | 1 | 0.0017 | 0.0018 | 0.0021 | 0.0026 | 0.0036 | 0.0046 | 80% |
| Os–S | 2.288 | 1 | 0.0015 | 0.0015 | 0.0019 | 0.0024 | 0.0032 | 0.0041 | 84% |

Where a shell is narrow, a measurement sees its thermal σ² and the static variance of its lengths added together. By kind, and split at any gap of over 0.2 Å, these are:

| Pair | Contacts in the primitive cell | Mean length (Å) | Static variance (Å²) | Thermal σ² at 20 K (Å²) | At 300 K | Range of lengths (Å) | Range of σ² at 300 K |
| --- | --- | --- | --- | --- | --- | --- | --- |
| S–O | 23 | 1.472 | 0.0004 | 0.0014 | 0.0015 | 1.427 to 1.513 | 0.0012 to 0.0017 |
| Yb–O | 14 | 2.286 | 0.0113 | 0.0030 | 0.0061 | 2.137 to 2.482 | 0.0035 to 0.0100 |
| Os–O | 12 | 2.051 | 0.0095 | 0.0021 | 0.0033 | 1.854 to 2.203 | 0.0021 to 0.0055 |
| Os–S | 5 | 2.197 | 0.0029 | 0.0015 | 0.0023 | 2.130 to 2.288 | 0.0019 to 0.0026 |

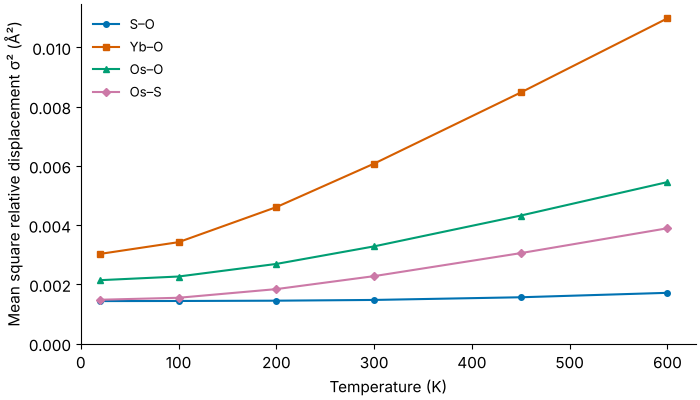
The mean σ² of each kind of near contact in S8. A stiff bond has a small value that rises slowly.

#### Pair distribution

Every pair within 13.5 Å adds a Gaussian of variance σ² at its distance. With ρᵢⱼ(r) the pairs of two elements per Å and per atom, each counted from both of its atoms, ρ the atoms per Å³ and w an element's weight, G(r) = Σ wᵢ·wⱼ·ρᵢⱼ(r)/(⟨w⟩²·r) − 4πr·ρ. Here ρ = 1/14.213. For X-rays w is taken as the atomic number, and for neutrons it is the natural element's scattering length in pymatgen's table. At 300 K, in 1/Å²:

| r (Å) | X-rays | neutrons |
| --- | --- | --- |
| 1.20 | −1.06 | −1.06 |
| 1.30 | −1.15 | −1.15 |
| 1.40 | −0.48 | −0.27 |
| 1.50 | 0.91 | 1.52 |
| 1.60 | −1.37 | −1.36 |
| 1.70 | −1.50 | −1.50 |
| 1.80 | −1.29 | −1.29 |
| 1.90 | −0.99 | −0.98 |
| 2.00 | 0.11 | 0.13 |
| 2.10 | 1.94 | 1.28 |
| 2.20 | 2.77 | 1.61 |
| 2.30 | 0.59 | 1.39 |
| 2.40 | −0.39 | 3.21 |
| 2.50 | −1.41 | 0.10 |
| 2.60 | −2.01 | −1.33 |
| 2.70 | −2.07 | −0.92 |
| 2.80 | −1.92 | −0.56 |
| 2.90 | −1.21 | −0.35 |
| 3.00 | −1.12 | −0.53 |
| 3.10 | −0.44 | −0.45 |
| 3.20 | −0.02 | −0.42 |
| 3.30 | −0.11 | −0.65 |
| 3.40 | −0.06 | −0.67 |
| 3.50 | 1.44 | −0.42 |
| 3.60 | 0.87 | −0.51 |
| 3.70 | 0.06 | −0.44 |
| 3.80 | −0.63 | −0.33 |
| 3.90 | −1.22 | −0.23 |
| 4.00 | −0.82 | 0.10 |
| 4.10 | 0.27 | 0.31 |
| 4.20 | −0.57 | 0.19 |
| 4.30 | 0.47 | 1.01 |
| 4.40 | 0.83 | 1.36 |
| 4.50 | 0.32 | 0.96 |
| 4.60 | 0.41 | 0.47 |
| 4.70 | 0.05 | −0.05 |
| 4.80 | −0.35 | −0.28 |
| 4.90 | −0.25 | −0.26 |
| 5.00 | −0.22 | −0.11 |
| 5.10 | −0.48 | −0.09 |
| 5.20 | −0.69 | −0.23 |
| 5.30 | −0.20 | −0.24 |
| 5.40 | 0.98 | −0.06 |
| 5.50 | 0.77 | −0.26 |
| 5.60 | 0.47 | −0.49 |
| 5.70 | 0.65 | −0.48 |
| 5.80 | 0.28 | −0.56 |
| 5.90 | −0.26 | −0.62 |
| 6.00 | −0.42 | −0.51 |
| 6.10 | −0.43 | −0.36 |
| 6.20 | −0.28 | −0.17 |
| 6.30 | 0.16 | 0.18 |
| 6.40 | 0.03 | 0.26 |
| 6.50 | −0.07 | 0.16 |
| 6.60 | −0.27 | 0.06 |
| 6.70 | −0.50 | −0.10 |
| 6.80 | 0.05 | 0.15 |
| 6.90 | 0.48 | 0.57 |
| 7.00 | 0.43 | 0.61 |
| 7.10 | −0.07 | 0.25 |
| 7.20 | −0.89 | −0.21 |
| 7.30 | −0.91 | −0.25 |
| 7.40 | −0.43 | −0.01 |
| 7.50 | −0.07 | 0.10 |
| 7.60 | 0.53 | 0.08 |
| 7.70 | 0.69 | −0.06 |
| 7.80 | −0.09 | −0.36 |
| 7.90 | −0.10 | −0.30 |
| 8.00 | 2.14 | 0.54 |

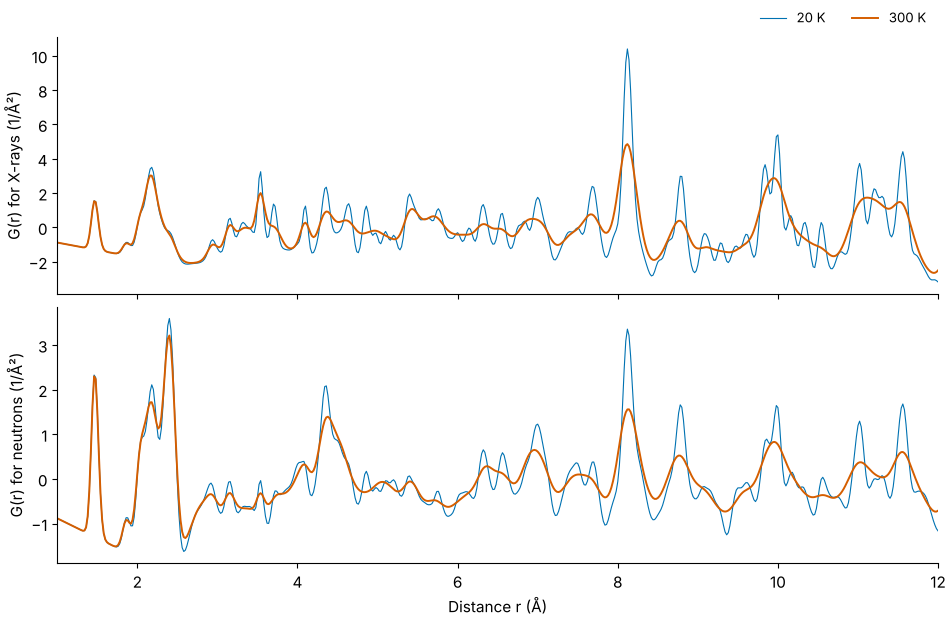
The reduced pair distribution function of S8 at 20 and 300 K, weighted for X-rays and for neutrons. The peaks' widths come from harmonic vibration alone, with no instrument's blur.

#### Kinetic energies and isotopes

An atom's kinetic energy K is half of its share of every mode's energy, and its mean force constant is its mass times its mean square angular frequency. K exceeds the classical 3kT/2 by an amount that, when hot, goes as the force constant over the mass, so among one element's sites the stiffest draws the heavy isotopes most. Modes too soft to count elsewhere are given their classical energy here. For a nominal isotope one unit heavier than the element's mean mass m, whether or not it has one, ln β = (K/kT − 3/2)/(m + 1), to first order in the mass. For the first site below at 300 K that is (62.677/25.852 − 1.5)/(16.00 + 1) = 54.38×10⁻³. Between two phases at equilibrium the difference of their 1000 ln β is the vibrational part of the fractionation, per thousand. In the heaviest elements the nucleus's size matters more.

| Element | Atoms | Nearest neighbour (Å) | K at 20 K (meV) | K at 300 K | K at 600 K | Force constant (N/m) | 1000 ln β at 300 K | At 600 K |
| --- | --- | --- | --- | --- | --- | --- | --- | --- |
| O | 1 | 1.496 | 51.009 | 62.677 | 91.491 | 378 | 54.38 | 15.85 |
| O | 1 | 1.453 | 48.663 | 62.618 | 91.979 | 401 | 54.25 | 16.41 |
| O | 1 | 1.464 | 49.240 | 62.673 | 91.934 | 398 | 54.37 | 16.36 |
| O | 1 | 1.470 | 49.685 | 62.402 | 91.603 | 386 | 53.76 | 15.98 |
| O | 1 | 1.511 | 44.235 | 58.717 | 89.217 | 317 | 45.37 | 13.27 |
| O | 1 | 1.461 | 50.810 | 63.392 | 92.345 | 409 | 56.01 | 16.83 |
| O | 1 | 1.492 | 45.269 | 59.342 | 89.683 | 332 | 46.79 | 13.80 |
| O | 1 | 1.461 | 49.771 | 62.895 | 92.024 | 400 | 54.88 | 16.46 |
| O | 1 | 1.486 | 48.081 | 61.296 | 90.767 | 360 | 51.24 | 15.03 |
| O | 1 | 1.457 | 47.234 | 61.608 | 91.361 | 383 | 51.95 | 15.71 |
| O | 1 | 1.478 | 51.438 | 63.315 | 92.050 | 397 | 55.83 | 16.49 |
| O | 1 | 1.474 | 49.759 | 62.267 | 91.450 | 381 | 53.45 | 15.81 |
| O | 1 | 1.480 | 51.241 | 62.887 | 91.699 | 386 | 54.86 | 16.09 |
| O | 1 | 1.477 | 53.687 | 64.632 | 92.800 | 417 | 58.83 | 17.34 |
| O | 1 | 1.854 | 41.965 | 54.556 | 86.198 | 227 | 35.90 | 9.83 |
| O | 1 | 1.456 | 48.062 | 61.854 | 91.462 | 386 | 52.51 | 15.82 |
| O | 1 | 1.466 | 49.067 | 62.231 | 91.562 | 386 | 53.37 | 15.94 |
| O | 1 | 1.481 | 51.260 | 63.505 | 92.215 | 402 | 56.27 | 16.68 |
| O | 1 | 1.462 | 48.595 | 62.167 | 91.660 | 391 | 53.22 | 16.05 |
| O | 1 | 1.443 | 50.599 | 64.252 | 93.236 | 441 | 57.97 | 17.84 |
| O | 1 | 1.499 | 49.472 | 61.806 | 91.056 | 368 | 52.40 | 15.36 |
| O | 1 | 1.427 | 45.883 | 62.058 | 92.123 | 414 | 52.97 | 16.57 |
| O | 1 | 1.457 | 50.627 | 63.460 | 92.410 | 412 | 56.16 | 16.90 |
| O | 1 | 1.513 | 49.269 | 61.143 | 90.480 | 349 | 50.89 | 14.70 |
| S | 1 | 1.443 | 66.514 | 75.750 | 100.364 | 1282 | 43.26 | 13.34 |
| S | 1 | 1.456 | 64.376 | 74.421 | 99.483 | 1229 | 41.70 | 12.83 |
| S | 1 | 1.427 | 57.921 | 68.864 | 95.882 | 1026 | 35.20 | 10.72 |
| S | 1 | 1.453 | 64.846 | 75.361 | 100.264 | 1280 | 42.80 | 13.28 |
| S | 1 | 1.462 | 65.353 | 74.902 | 99.732 | 1242 | 42.27 | 12.97 |
| S | 1 | 1.457 | 64.739 | 74.557 | 99.551 | 1233 | 41.86 | 12.87 |
| S | 1 | 2.130 | 27.655 | 47.326 | 82.142 | 239 | 10.00 | 2.68 |
| S | 1 | 2.202 | 26.529 | 45.907 | 81.287 | 193 | 8.34 | 2.18 |
| Yb | 1 | 2.137 | 12.195 | 40.530 | 78.460 | 251 | 0.39 | 0.10 |
| Yb | 1 | 2.169 | 11.686 | 40.406 | 78.396 | 233 | 0.36 | 0.09 |
| Os | 1 | 1.854 | 16.484 | 42.202 | 79.358 | 554 | 0.69 | 0.18 |
| Os | 1 | 1.903 | 15.257 | 41.573 | 79.006 | 444 | 0.57 | 0.15 |
| Os | 1 | 2.064 | 13.861 | 41.270 | 78.849 | 396 | 0.50 | 0.13 |

### Limits

The motion is harmonic, so the peaks are symmetric. These values have no error bar of their own. The potential has no spins, so magnetic order, its heat capacity and its coupling to the lattice are left out. No separate long-range electric term is added to the phonons, so the splitting of longitudinal from transverse optical modes is missing at Γ and rough near it.

## Optical properties of Yb2Os3S8O24 in polymorph S8

It is one ordered structure, in space group P1.

#### Set-up

The cell has 37 atoms, and these vectors in Å, which fix the axes x, y and z and all fractional coordinates: a₁ = (8.1423, 0.0094, 0.0053); a₂ = (-2.0245, 7.9379, 0.0010); a₃ = (-0.5367, -3.1058, 8.2204). The ground state is that of r²SCAN+rVV10 in VASP, at 600 eV on a 3×3×3 mesh, with 288 valence electrons. A Hubbard U − J of 5.7 eV on the f shell of Yb and 1.4 eV on the d shell of Os is added, as calculated in VASP for this composition (for Yb chosen within the range tried to match HSE06's gap; for Os chosen within the range tried to match half of HSE06's gap), and the structure is kept as it was relaxed, without a U and with the relaxation's own spins. That relaxation ended with no gap. The spins are in the lowest collinear order that was found for a cell of 37 atoms, with opposed sublattices.

```
       N       E                     dE             d eps       ncg     rms          rms(c)
DAV:   1    -0.481630366751E+03   -0.48163E+03   -0.27844E-04 15954   0.885E-02    0.143E-01
DAV:   2    -0.481630368862E+03   -0.21108E-05   -0.23552E-05 10284   0.356E-02    0.130E-01
DAV:   3    -0.481630372164E+03   -0.33015E-05   -0.36864E-06  8178   0.999E-02    0.892E-02
DAV:   4    -0.481630378882E+03   -0.67188E-05   -0.67173E-06  8133   0.148E-01    0.512E-02
DAV:   5    -0.481630379330E+03   -0.44739E-06   -0.72678E-06  8016   0.233E-02
   1 F= -.48163038E+03 E0= -.48163030E+03  d E =-.154910E-03  mag=    -0.0000
```

Its density was then held while many empty bands were found on other meshes. ε₂ is the sum of the squared dipoles of all the vertical transitions at each energy, broadened by Gaussians of 0.1 eV, since tetrahedra need too much memory in so large a cell. This treats electrons and holes as independent, so it has no excitons, no local fields and no transitions that need a phonon. These are the optical run's main settings.

```
ENCUT = 600
NBANDS = 302
ISMEAR = 0
SIGMA = 0.1
ISPIN = 2
LDAU = True
LDAUL = -1 -1 3 2
LDAUU = 0.0 0.0 5.7 1.4
METAGGA = R2SCAN
LUSE_VDW = True
BPARAM = 11.95
CPARAM = 0.0093
ICHARG = 11
LOPTICS = True
OMEGAMAX = 120
NEDOS = 12001
CSHIFT = 1e-06
```

#### Convergence

Both meshes are moved off Γ by half a step, along each axis that has more than one point. A point that lies right on a light band's edge gives that edge too much weight, and here the edge is at Γ.

On the 2×2×2 mesh VASP's real part begins with the static tensor:

```
  frequency dependent      REAL DIELECTRIC FUNCTION (independent particle, no local field effects) density-density
     E(ev)        X           Y           Z
    0.000000   25.381678   40.079520    4.181075
```

On the 3×3×3 mesh VASP's real part begins with the static tensor:

```
  frequency dependent      REAL DIELECTRIC FUNCTION (independent particle, no local field effects) density-density
     E(ev)        X           Y           Z
    0.000000    5.911849    7.801246    4.212010
```

| Mesh | Distinct points | Bands | Complete to (eV) | Least direct gap (eV) | ε₁(0) along x | Along y | Along z | Mean |
| --- | --- | --- | --- | --- | --- | --- | --- | --- |
| 2×2×2 | 4 | 320 | 24.68 | 0.383 | 24.749 | 39.031 | 4.179 | 22.653 |
| 3×3×3 | 14 | 360 | 28.51 | 0.457 | 5.900 | 7.782 | 4.210 | 5.964 |

A run is complete up to its top band's lowest level, measured from the valence top. VASP rounds the number of bands up to suit its processors, so two meshes can have unlike numbers. The finer mesh is the one used from here on. As a check, the static limit was also summed directly from the dipoles at the mesh's points, as ε = 1 + (8π e²/V) Σ w r²/ΔE, where r² is the squared dipole as a mean over x, y and z, with e² = 14.400 eV Å, V = 531.55 Å³ and w each point's weight with its spins. That gives 5.964, against 5.975 from VASP. Up to 22 eV, where both runs are complete, this sum is 22.526 on the coarser mesh and 5.770 on the finer. The table shows how this sum and the oscillator strengths build up with the transitions' energy.

| Up to (eV) | ε₁(0) so far | Electrons' worth of strength |
| --- | --- | --- |
| 1 | 1.775 | 0.16 |
| 2 | 2.766 | 1.20 |
| 3 | 3.425 | 2.62 |
| 4 | 3.729 | 4.10 |
| 5 | 3.903 | 5.43 |
| 6 | 4.059 | 7.30 |
| 7 | 4.227 | 10.00 |
| 8 | 4.383 | 13.41 |
| 10 | 4.730 | 24.27 |
| 12 | 5.065 | 39.82 |
| 14 | 5.297 | 54.79 |
| 16 | 5.459 | 68.77 |
| 18 | 5.601 | 84.65 |
| 20 | 5.707 | 99.29 |
| 22 | 5.770 | 109.90 |
| 24 | 5.815 | 119.01 |
| 26 | 5.850 | 127.52 |
| 28 | 5.877 | 134.96 |
| 30 | 5.897 | 141.31 |
| all | 5.964 | 176.79 |

A complete set of bands would give about the cell's 288 electrons, so 111 are missing, all in transitions above 28.51 eV. One electron's strength at the energy ΔE adds (4π e² ħ²/mV)/ΔE² = 2.59 eV²/ΔE² to the static permittivity. So the permittivity here is too low, by at most 111 × 2.59/28.51² = 0.35, and by less as far as those transitions lie higher.

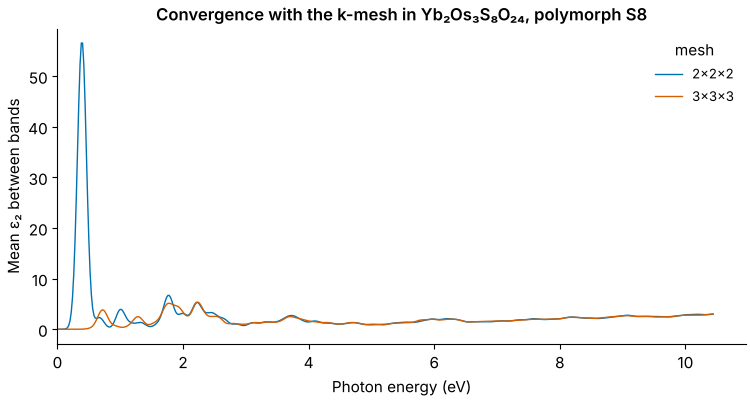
The mean ε₂ of transitions between bands on each k-mesh, as calculated, with no shift and no further smoothing.

#### The gap

The band edges were sought on the finer mesh and in a further run at the held density, at Γ and at the point of that mesh's least direct gap. These are VASP's levels in eV round the gap, where the edges and the least direct gap lie.

```
 spin component 2
 k-point     2 :       0.0000    0.0000    0.0000
  band No.  band energies     occupation
    143       3.2625      1.00000
    144       3.7135      1.00000
    145       4.1608      0.00000
    146       4.2301      0.00000
 spin component 2
 k-point    14 :       0.5000    0.5000    0.5000
  band No.  band energies     occupation
    143       3.2692      1.00000
    144       3.6861      0.99945
    145       4.1545      0.00039
    146       4.2201      0.00001
```

So r²SCAN+rVV10+U has the valence top at Γ, spin 2 and the conduction bottom at (0.5, 0.5, 0.5), spin 2, and its gap is 4.1545 − 3.7135 = 0.441 eV. The least direct gap is 0.447 eV, at Γ, spin 2.

The gap wasn't corrected in a hybrid functional, because its starting point had no gap on its coarser mesh. All that follows has r²SCAN+rVV10+U's gap, which is probably too narrow.

The run with spin–orbit coupling gave no result, because its starting point had no gap on its coarser mesh.

#### Which transitions are allowed

A transition's oscillator strength along an axis is f = ΔE |r|² / (ħ²/2m), with r the dipole between its two states, read from VASP's file WAVEDER. It is added up over degenerate levels, for one spin. ħ²/2m is 3.810 eV Å². Here and below, physical constants are CODATA's. V1 is the highest filled band and C1 the lowest empty one. Here a transition counts as allowed if f reaches 0.05 along some axis, as forbidden if it stays under 0.001, and as weak in between. These are the lowest at the points of the further run, among those from at most the 11 highest filled bands to at most the 7 lowest empty ones, with r²SCAN+rVV10+U's own energies.

At (0.167, -0.167, 0.167):

| ΔE (eV) | Spin | From | To | r² along x, y, z (Å²) | f along x | f along y | f along z | Kind |
| --- | --- | --- | --- | --- | --- | --- | --- | --- |
| 0.456 | 2 | V1 (Os d 64% and O p 23%) | C1 (Yb f 98%) | 0.0064, 0.0010, 0.0117 | 0.0008 | 0.0001 | 0.0014 | weak |
| 0.521 | 2 | V1 (Os d 64% and O p 23%) | C2 (Yb f 95%) | 0.1146, 0.0693, 0.0278 | 0.0157 | 0.0095 | 0.0038 | weak |
| 0.676 | 2 | V1 (Os d 64% and O p 23%) | C3 (Os d 69% and S p 13%) | 0.8850, 1.3562, 0.0090 | 0.1570 | 0.2406 | 0.0016 | allowed |
| 0.890 | 2 | V2 (Os d 74% and O p 22%) | C1 (Yb f 98%) | 0.0004, 0.0012, 0.0010 | 0.0001 | 0.0003 | 0.0002 | forbidden |
| 0.955 | 2 | V2 (Os d 74% and O p 22%) | C2 (Yb f 95%) | 0.0075, 0.0172, 0.0006 | 0.0019 | 0.0043 | 0.0001 | weak |
| 1.084 | 2 | V3 (Os d 70% and O p 15%) | C1 (Yb f 98%) | 0.0003, 0.0015, 0.0011 | 0.0001 | 0.0004 | 0.0003 | forbidden |
| 1.110 | 2 | V2 (Os d 74% and O p 22%) | C3 (Os d 69% and S p 13%) | 0.0547, 0.2158, 0.0030 | 0.0159 | 0.0629 | 0.0009 | allowed |
| 1.148 | 2 | V3 (Os d 70% and O p 15%) | C2 (Yb f 95%) | 0.0000, 0.0075, 0.0056 | 0.0000 | 0.0022 | 0.0017 | weak |
| 1.265 | 1 | V1 (Os d 72% and O p 18%) | C1 (Os d 72%, O p 12% and S p 12%) | 0.0008, 0.0723, 0.0174 | 0.0003 | 0.0240 | 0.0058 | weak |
| 1.303 | 1 | V1 (Os d 72% and O p 18%) | C2 (Os d 70%, S p 14% and O p 12%) | 0.1274, 0.4743, 0.0015 | 0.0436 | 0.1621 | 0.0005 | allowed |
| 1.303 | 2 | V3 (Os d 70% and O p 15%) | C3 (Os d 69% and S p 13%) | 0.0050, 0.0069, 0.0001 | 0.0017 | 0.0024 | 0.0000 | weak |
| 1.331 | 1 | V2 (Os d 74% and O p 19%) | C1 (Os d 72%, O p 12% and S p 12%) | 0.0289, 0.0696, 0.0432 | 0.0101 | 0.0243 | 0.0151 | weak |

At Γ:

| ΔE (eV) | Spin | From | To | r² along x, y, z (Å²) | f along x | f along y | f along z | Kind |
| --- | --- | --- | --- | --- | --- | --- | --- | --- |
| 0.447 | 2 | V1 (Os d 64% and O p 23%) | C1 (Yb f 98%) | 0.0060, 0.0002, 0.0138 | 0.0007 | 0.0000 | 0.0016 | weak |
| 0.517 | 2 | V1 (Os d 64% and O p 23%) | C2 (Yb f 98%) | 0.0006, 0.0164, 0.0002 | 0.0001 | 0.0022 | 0.0000 | weak |
| 0.658 | 2 | V1 (Os d 64% and O p 23%) | C3 (Os d 73% and S p 14%) | 1.0819, 1.3656, 0.0119 | 0.1869 | 0.2359 | 0.0021 | allowed |
| 0.898 | 2 | V2 (Os d 74% and O p 22%) | C1 (Yb f 98%) | 0.0004, 0.0006, 0.0006 | 0.0001 | 0.0001 | 0.0001 | forbidden |
| 0.968 | 2 | V2 (Os d 74% and O p 22%) | C2 (Yb f 98%) | 0.0077, 0.0001, 0.0063 | 0.0020 | 0.0000 | 0.0016 | weak |
| 1.074 | 2 | V3 (Os d 69% and O p 15%) | C1 (Yb f 98%) | 0.0000, 0.0009, 0.0009 | 0.0000 | 0.0003 | 0.0003 | forbidden |
| 1.109 | 2 | V2 (Os d 74% and O p 22%) | C3 (Os d 73% and S p 14%) | 0.0377, 0.2499, 0.0000 | 0.0110 | 0.0727 | 0.0000 | allowed |
| 1.143 | 2 | V3 (Os d 69% and O p 15%) | C2 (Yb f 98%) | 0.0002, 0.0035, 0.0071 | 0.0001 | 0.0010 | 0.0021 | weak |
| 1.253 | 1 | V1 (Os d 72% and O p 18%) | C1 (Os d 72%, O p 12% and S p 12%) | 0.0020, 0.1009, 0.0251 | 0.0007 | 0.0332 | 0.0083 | weak |
| 1.285 | 2 | V3 (Os d 69% and O p 15%) | C3 (Os d 73% and S p 14%) | 0.0004, 0.0117, 0.0010 | 0.0001 | 0.0040 | 0.0003 | weak |
| 1.291 | 1 | V1 (Os d 72% and O p 18%) | C2 (Os d 70%, S p 14% and O p 12%) | 0.1120, 0.5166, 0.0001 | 0.0379 | 0.1751 | 0.0000 | allowed |
| 1.341 | 1 | V2 (Os d 74% and O p 19%) | C1 (Os d 72%, O p 12% and S p 12%) | 0.0141, 0.0822, 0.0211 | 0.0050 | 0.0289 | 0.0074 | weak |

The lowest transition, at Γ, goes from Os d 64% and O p 23% to Yb f 98%. It is weak, with f = 0.002 along z. The lowest allowed one at the points listed lies 0.211 eV higher, at Γ.

#### The spectrum

These are rows of VASP's imaginary part, every 0.1 eV and then every 0.5, on the 3×3×3 mesh, from just under the gap, before any shift.

```
  frequency dependent IMAGINARY DIELECTRIC FUNCTION (independent particle, no local field effects) density-density
     E(ev)      X         Y         Z
    0.200000    0.000139    0.000229    0.000073
    0.300000    0.001664    0.000858    0.001172
    0.400000    0.045767    0.027696    0.016221
    0.500000    0.300705    0.273591    0.052381
    0.600000    1.535046    2.360142    0.079942
    0.700000    3.904305    7.031362    0.130570
    0.800000    2.473641    4.723939    0.121090
    0.900000    0.861268    1.450876    0.212805
    1.000000    0.412533    0.751009    0.149176
    1.100000    0.555377    1.051596    0.154665
    1.200000    1.772294    2.968960    0.367410
    1.300000    2.720161    3.881845    0.714072
    1.400000    1.388037    1.579596    0.648695
    1.500000    1.080373    1.240187    0.882097
    1.600000    2.248712    2.404639    1.029384
    1.700000    5.237687    6.118472    1.113006
    1.800000    5.737405    8.538186    1.146803
    1.900000    3.792549    9.029840    1.122405
    2.000000    1.946364    6.444984    1.725659
    2.100000    2.270102    4.322036    1.831525
    2.200000    4.857845    8.532015    1.745547
    2.300000    3.305703    7.957686    1.925815
    2.400000    1.280472    5.023456    1.638566
    2.500000    2.006525    4.611104    1.068962
    2.600000    2.053111    3.679339    0.637720
    2.700000    1.083665    1.866266    0.479087
    2.800000    0.974098    1.596900    0.852323
    2.900000    0.788071    1.023689    1.246302
    3.000000    0.637236    0.870278    1.582472
    3.100000    0.774009    1.242863    1.793097
    3.200000    0.874598    1.581546    1.422108
    3.300000    0.885161    1.418280    1.818817
    3.400000    0.819183    1.446033    1.998855
    3.500000    1.067041    1.665975    1.597420
    3.600000    1.658411    2.916902    1.316831
    3.700000    2.244464    4.061286    1.201885
    3.800000    1.945730    3.646464    1.263304
    3.900000    1.815613    2.676460    1.318759
    4.000000    1.716565    2.064337    1.139565
    4.100000    1.461770    2.035561    0.971048
    4.200000    1.322293    1.744338    0.903928
    4.300000    1.339305    1.646662    1.026681
    4.400000    1.154908    1.189764    1.040457
    4.500000    1.121317    1.070368    0.918913
    4.600000    1.397318    1.340513    0.855222
    4.700000    1.622935    1.430965    0.906128
    4.800000    1.583305    1.198145    0.798796
    4.900000    1.363804    0.845318    0.682645
    5.000000    1.392815    0.860132    0.742266
    5.100000    1.263862    0.855941    0.720263
    5.200000    1.126283    0.759260    0.725909
    5.300000    1.569640    0.873410    0.862588
    5.400000    1.760993    0.959498    0.925522
    5.500000    1.694982    1.066651    1.024315
    5.600000    1.483861    1.266228    1.155717
    5.700000    1.564790    1.619201    1.417597
    5.800000    1.881735    1.905132    1.732940
    5.900000    2.094370    1.902225    1.675537
    6.000000    2.182223    1.916345    1.798088
    6.100000    1.822352    1.930381    1.793374
    6.200000    1.577683    2.198269    2.132264
    6.300000    1.530061    2.143684    2.312293
    6.400000    1.481834    1.958851    2.044820
    6.500000    1.396453    1.512126    1.624043
    6.600000    1.501699    1.369794    1.504262
    6.700000    1.493919    1.421050    1.667399
    6.800000    1.470155    1.452579    1.746340
    6.900000    1.530171    1.465666    1.776209
    7.000000    1.632875    1.501710    1.731147
    7.100000    1.616648    1.431803    1.756487
    7.200000    1.610814    1.529941    1.850292
    7.300000    1.685822    1.637035    1.928161
    7.400000    1.829879    1.681914    2.013563
    7.500000    1.999042    1.775422    2.018549
    7.600000    2.055198    1.920906    1.967127
    7.700000    1.965014    1.990332    1.971673
    7.800000    1.895094    2.040504    2.018943
    7.900000    1.916343    2.094275    2.070097
    8.000000    1.934416    2.098717    2.197111
    8.100000    2.078952    2.429737    2.369597
    8.200000    2.127827    2.685346    2.255951
    8.300000    2.052488    2.618500    2.216941
    8.400000    2.091037    2.446824    2.253276
    8.500000    2.090001    2.329716    2.158167
    8.600000    2.161503    2.285301    2.119672
    8.700000    2.271575    2.460809    2.195483
    8.800000    2.345909    2.774776    2.226663
    8.900000    2.522955    2.780361    2.335226
    9.000000    2.855728    2.578867    2.518409
    9.100000    2.881611    2.491550    2.637209
    9.200000    2.692274    2.418591    2.536891
    9.300000    2.624596    2.483914    2.615926
    9.400000    2.520005    2.535662    2.533381
    9.500000    2.499173    2.408324    2.373403
    9.600000    2.560206    2.355798    2.409652
    9.700000    2.578478    2.446595    2.399185
    9.800000    2.604374    2.597919    2.475485
    9.900000    2.666192    2.751921    2.689307
   10.000000    2.727468    2.791879    2.814688
   10.100000    2.803743    2.732155    2.835455
   10.200000    2.865262    2.669893    2.819925
   10.300000    2.964492    2.770406    2.784638
   10.400000    3.049009    2.940837    2.987419
   10.500000    2.990571    3.018087    3.166261
   11.000000    2.824747    3.062879    2.667313
   11.500000    2.570598    2.934727    2.788184
   12.000000    2.762165    2.742983    3.058458
   12.500000    2.300419    2.335203    2.552790
   13.000000    2.312718    2.192450    2.339793
   13.500000    2.170747    2.090904    2.172329
   14.000000    2.153101    2.080539    2.042922
   14.500000    2.021058    1.854673    2.081998
   15.000000    2.205292    1.949883    2.202469
   15.500000    1.785484    1.615290    1.778479
   16.000000    1.823115    1.672026    1.745090
   16.500000    1.964425    1.806853    1.937686
   17.000000    2.145271    1.817949    1.978562
   17.500000    2.007086    1.845956    1.945709
   18.000000    1.844004    1.792364    1.852956
   18.500000    1.751067    1.705655    1.775042
   19.000000    1.588161    1.620020    1.636995
   19.500000    1.440273    1.375728    1.352895
   20.000000    1.246869    1.263540    1.220741
   20.500000    1.119710    1.137832    1.112021
   21.000000    1.006753    1.014284    1.025012
   21.500000    0.927207    0.906644    0.938803
   22.000000    0.912012    0.836353    0.915368
   22.500000    0.837467    0.778166    0.858343
   23.000000    0.833824    0.813275    0.838731
   23.500000    0.811937    0.767694    0.776567
   24.000000    0.785301    0.723038    0.749320
   24.500000    0.742227    0.727810    0.695095
   25.000000    0.704854    0.726653    0.718243
```

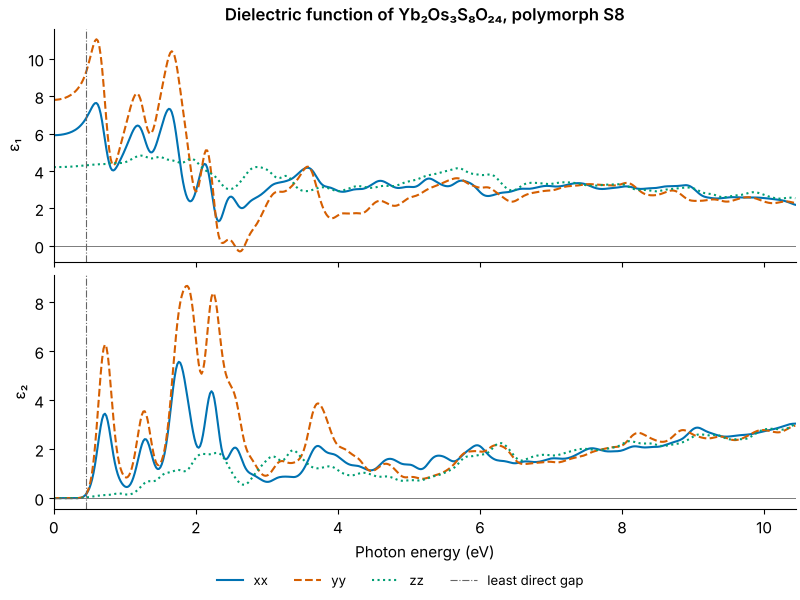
The real (top) and imaginary (bottom) diagonal parts of the dielectric tensor from independent transitions in r²SCAN+rVV10+U, with no correction to its gap, smoothed by 0.05 eV.

The table gives the tensor that results, in the axes above, each value as a mean over 0.02 eV. The complex index is n + ik = √ε, the absorption coefficient is α = 4πk/λ, and the reflectance face on is |(√ε − 1)/(√ε + 1)|². In the table n, k and α are those of the mean of the tensor's diagonal, and R is the mean over its three principal polarisations.

| Energy (eV) | ε₁ xx | ε₁ yy | ε₁ zz | ε₁ xy | ε₁ xz | ε₁ yz | ε₂ xx | ε₂ yy | ε₂ zz | ε₂ xy | ε₂ xz | ε₂ yz | n | k | α (1/µm) | R (%) |
| --- | --- | --- | --- | --- | --- | --- | --- | --- | --- | --- | --- | --- | --- | --- | --- | --- |
| 0.0 | 5.91 | 7.80 | 4.21 | 2.97 | 0.28 | -0.20 | 0.00 | 0.00 | 0.00 | 0.00 | 0.00 | 0.00 | 2.444 | 0.000 | 0.00 | 16.3 |
| 0.1 | 5.94 | 7.84 | 4.22 | 2.99 | 0.29 | -0.20 | 0.00 | 0.00 | 0.00 | 0.00 | 0.00 | 0.00 | 2.449 | 0.000 | 0.00 | 16.3 |
| 0.2 | 6.02 | 7.97 | 4.23 | 3.09 | 0.29 | -0.20 | 0.00 | 0.00 | 0.00 | 0.00 | 0.00 | 0.00 | 2.464 | 0.000 | 0.00 | 16.5 |
| 0.3 | 6.18 | 8.22 | 4.25 | 3.27 | 0.31 | -0.20 | 0.00 | 0.00 | 0.00 | 0.00 | 0.00 | 0.00 | 2.493 | 0.000 | 0.00 | 16.8 |
| 0.4 | 6.50 | 8.71 | 4.29 | 3.65 | 0.34 | -0.18 | 0.00 | 0.00 | 0.00 | 0.00 | 0.00 | 0.00 | 2.550 | 0.000 | 0.00 | 17.3 |
| 0.5 | 7.09 | 9.77 | 4.33 | 4.42 | 0.37 | -0.18 | 0.29 | 0.27 | 0.05 | 0.26 | 0.08 | 0.06 | 2.658 | 0.038 | 0.19 | 18.2 |
| 0.6 | 7.96 | 11.60 | 4.36 | 5.65 | 0.30 | -0.28 | 1.56 | 2.38 | 0.08 | 1.87 | 0.16 | 0.14 | 2.834 | 0.237 | 1.44 | 19.8 |
| 0.7 | 6.34 | 9.05 | 4.37 | 3.63 | 0.17 | -0.45 | 3.95 | 7.09 | 0.13 | 5.12 | 0.02 | -0.12 | 2.660 | 0.700 | 4.97 | 20.6 |
| 0.8 | 3.73 | 3.78 | 4.41 | 0.01 | 0.43 | -0.03 | 2.46 | 4.69 | 0.12 | 3.27 | -0.07 | -0.20 | 2.077 | 0.584 | 4.73 | 17.5 |
| 0.9 | 4.33 | 4.82 | 4.44 | 0.74 | 0.43 | -0.09 | 0.85 | 1.43 | 0.21 | 1.02 | 0.19 | 0.18 | 2.137 | 0.194 | 1.77 | 13.7 |
| 1.0 | 5.08 | 6.22 | 4.44 | 1.73 | 0.32 | -0.31 | 0.40 | 0.74 | 0.15 | 0.47 | 0.11 | 0.10 | 2.292 | 0.093 | 0.94 | 15.0 |
| 1.1 | 6.08 | 7.75 | 4.65 | 2.89 | 0.41 | -0.32 | 0.55 | 1.05 | 0.15 | 0.68 | 0.06 | 0.00 | 2.485 | 0.117 | 1.31 | 17.1 |
| 1.2 | 6.66 | 8.45 | 4.85 | 3.44 | 0.60 | -0.20 | 1.76 | 2.94 | 0.37 | 2.10 | 0.05 | -0.15 | 2.599 | 0.325 | 3.95 | 18.8 |
| 1.3 | 5.38 | 6.24 | 4.77 | 1.83 | 0.74 | 0.05 | 2.72 | 3.89 | 0.72 | 2.90 | 0.49 | 0.14 | 2.393 | 0.510 | 6.72 | 18.1 |
| 1.4 | 4.81 | 5.93 | 4.63 | 1.48 | 0.33 | -0.34 | 1.39 | 1.60 | 0.64 | 1.25 | 0.51 | 0.25 | 2.279 | 0.265 | 3.77 | 15.5 |
| 1.5 | 6.17 | 8.02 | 4.83 | 3.06 | 0.57 | -0.15 | 1.09 | 1.24 | 0.89 | 0.97 | 0.37 | 0.00 | 2.527 | 0.212 | 3.23 | 17.8 |
| 1.6 | 7.48 | 9.97 | 4.57 | 4.57 | 0.84 | 0.20 | 2.28 | 2.41 | 1.04 | 2.14 | 0.83 | 0.51 | 2.732 | 0.349 | 5.67 | 19.7 |
| 1.7 | 6.89 | 10.69 | 4.59 | 4.48 | 0.28 | -0.49 | 5.29 | 6.19 | 1.13 | 5.43 | 1.79 | 1.60 | 2.819 | 0.745 | 12.84 | 22.1 |
| 1.8 | 3.58 | 7.69 | 4.36 | 1.14 | -1.35 | -2.63 | 5.66 | 8.43 | 1.13 | 6.57 | 1.35 | 1.11 | 2.498 | 1.015 | 18.53 | 23.0 |
| 1.9 | 2.19 | 5.03 | 4.69 | -0.89 | -1.19 | -2.74 | 3.77 | 9.03 | 1.12 | 5.39 | -0.45 | -1.61 | 2.245 | 1.033 | 19.89 | 21.4 |
| 2.0 | 2.75 | 2.14 | 4.57 | -1.52 | 0.26 | -0.47 | 1.96 | 6.48 | 1.72 | 3.06 | -0.56 | -2.33 | 1.972 | 0.858 | 17.40 | 20.0 |
| 2.1 | 4.63 | 4.82 | 4.12 | 0.85 | 0.56 | 0.42 | 2.25 | 4.32 | 1.83 | 2.36 | 0.44 | -1.05 | 2.219 | 0.631 | 13.43 | 17.8 |
| 2.2 | 3.76 | 5.11 | 3.89 | 0.51 | -0.17 | -0.27 | 4.87 | 8.54 | 1.76 | 5.70 | 0.87 | -0.36 | 2.331 | 1.084 | 24.17 | 22.0 |
| 2.3 | 0.81 | 0.32 | 3.63 | -3.24 | -0.58 | -0.53 | 3.31 | 7.91 | 1.91 | 4.38 | 0.14 | -1.49 | 1.767 | 1.239 | 28.88 | 24.3 |
| 2.4 | 2.07 | 0.18 | 3.10 | -2.21 | 0.11 | 1.08 | 1.28 | 5.03 | 1.64 | 1.88 | 0.00 | -1.37 | 1.577 | 0.841 | 20.45 | 20.0 |
| 2.5 | 2.84 | 0.42 | 2.99 | -1.38 | 0.11 | 1.14 | 2.00 | 4.61 | 1.07 | 2.48 | 0.53 | 0.11 | 1.641 | 0.780 | 19.75 | 17.8 |
| 2.6 | 2.00 | -0.48 | 3.28 | -2.42 | -0.33 | 0.18 | 2.07 | 3.72 | 0.64 | 2.51 | 0.60 | 0.53 | 1.461 | 0.733 | 19.32 | 19.8 |
| 2.7 | 2.10 | 0.14 | 3.81 | -2.38 | -0.44 | -0.25 | 1.09 | 1.88 | 0.49 | 1.25 | 0.28 | 0.20 | 1.474 | 0.391 | 10.71 | 19.8 |
| 2.8 | 2.50 | 0.86 | 4.22 | -2.04 | -0.37 | -0.44 | 0.98 | 1.60 | 0.87 | 0.96 | 0.19 | 0.01 | 1.628 | 0.353 | 10.03 | 17.2 |
| 2.9 | 2.68 | 1.43 | 4.22 | -1.71 | -0.34 | -0.47 | 0.79 | 1.02 | 1.25 | 0.47 | 0.09 | -0.37 | 1.693 | 0.301 | 8.84 | 13.0 |
| 3.0 | 3.01 | 2.26 | 4.12 | -1.15 | -0.17 | -0.20 | 0.62 | 0.85 | 1.56 | 0.33 | 0.03 | -0.52 | 1.791 | 0.282 | 8.59 | 9.6 |
| 3.1 | 3.35 | 2.91 | 3.71 | -0.78 | -0.13 | -0.03 | 0.77 | 1.23 | 1.78 | 0.62 | 0.27 | -0.39 | 1.854 | 0.340 | 10.68 | 11.0 |
| 3.2 | 3.39 | 2.86 | 3.60 | -0.96 | -0.30 | -0.09 | 0.88 | 1.59 | 1.43 | 0.79 | 0.22 | -0.34 | 1.846 | 0.352 | 11.41 | 11.4 |
| 3.3 | 3.49 | 2.99 | 3.84 | -0.87 | -0.27 | 0.00 | 0.89 | 1.41 | 1.83 | 0.49 | 0.26 | -0.29 | 1.890 | 0.364 | 12.17 | 11.6 |
| 3.4 | 3.70 | 3.38 | 3.14 | -0.57 | -0.45 | -0.22 | 0.82 | 1.46 | 1.99 | 0.53 | 0.24 | -0.09 | 1.884 | 0.378 | 13.03 | 11.7 |
| 3.5 | 4.09 | 3.95 | 2.94 | -0.32 | -0.56 | -0.48 | 1.07 | 1.68 | 1.60 | 0.60 | 0.13 | -0.38 | 1.950 | 0.371 | 13.18 | 12.2 |
| 3.6 | 4.25 | 4.45 | 2.92 | 0.04 | -0.62 | -0.40 | 1.66 | 2.92 | 1.32 | 1.17 | -0.13 | -0.71 | 2.027 | 0.485 | 17.69 | 13.8 |
| 3.7 | 3.68 | 3.11 | 3.09 | -0.69 | -0.41 | -0.12 | 2.25 | 4.06 | 1.20 | 1.87 | -0.34 | -0.95 | 1.927 | 0.649 | 24.33 | 15.5 |
| 3.8 | 3.15 | 1.87 | 3.15 | -1.44 | -0.18 | 0.26 | 1.94 | 3.61 | 1.26 | 1.46 | -0.32 | -0.93 | 1.770 | 0.641 | 24.69 | 15.7 |
| 3.9 | 3.15 | 1.38 | 3.04 | -1.47 | -0.05 | 0.48 | 1.82 | 2.69 | 1.33 | 0.86 | -0.23 | -0.74 | 1.690 | 0.576 | 22.79 | 14.7 |
| 4.0 | 2.91 | 1.66 | 2.89 | -1.21 | 0.02 | 0.57 | 1.72 | 2.07 | 1.14 | 0.76 | -0.08 | -0.50 | 1.654 | 0.497 | 20.16 | 12.5 |
| 4.1 | 2.88 | 1.75 | 3.00 | -1.33 | -0.07 | 0.55 | 1.46 | 2.05 | 0.97 | 0.80 | 0.04 | -0.35 | 1.657 | 0.450 | 18.72 | 12.3 |
| 4.2 | 3.02 | 1.75 | 3.14 | -1.36 | -0.15 | 0.50 | 1.32 | 1.75 | 0.90 | 0.60 | 0.04 | -0.23 | 1.671 | 0.397 | 16.91 | 11.5 |
| 4.3 | 3.03 | 1.72 | 3.22 | -1.44 | -0.20 | 0.48 | 1.33 | 1.64 | 1.02 | 0.55 | 0.04 | -0.19 | 1.677 | 0.396 | 17.27 | 11.6 |
| 4.4 | 3.09 | 1.81 | 3.12 | -1.50 | -0.26 | 0.47 | 1.16 | 1.17 | 1.04 | 0.31 | 0.02 | -0.10 | 1.669 | 0.336 | 15.00 | 10.1 |
| 4.5 | 3.34 | 2.28 | 3.09 | -1.48 | -0.31 | 0.45 | 1.12 | 1.07 | 0.92 | 0.12 | -0.03 | -0.06 | 1.730 | 0.299 | 13.66 | 9.2 |
| 4.6 | 3.54 | 2.46 | 3.21 | -1.43 | -0.36 | 0.50 | 1.39 | 1.34 | 0.86 | -0.18 | -0.14 | 0.06 | 1.783 | 0.336 | 15.64 | 9.6 |
| 4.7 | 3.34 | 2.25 | 3.21 | -1.16 | -0.31 | 0.39 | 1.63 | 1.44 | 0.91 | -0.45 | -0.28 | 0.27 | 1.754 | 0.377 | 17.96 | 9.3 |
| 4.8 | 3.10 | 2.09 | 3.18 | -0.66 | -0.13 | 0.11 | 1.58 | 1.19 | 0.80 | -0.44 | -0.32 | 0.32 | 1.707 | 0.348 | 16.93 | 8.5 |
| 4.9 | 3.10 | 2.29 | 3.34 | -0.58 | -0.13 | -0.03 | 1.37 | 0.85 | 0.69 | -0.01 | -0.22 | 0.13 | 1.729 | 0.280 | 13.90 | 8.2 |
| 5.0 | 3.18 | 2.59 | 3.46 | -0.79 | -0.09 | -0.01 | 1.40 | 0.86 | 0.74 | 0.01 | -0.34 | 0.04 | 1.777 | 0.281 | 14.25 | 8.9 |
| 5.1 | 3.12 | 2.66 | 3.52 | -0.79 | 0.10 | 0.00 | 1.26 | 0.85 | 0.72 | -0.06 | -0.26 | -0.02 | 1.780 | 0.265 | 13.71 | 8.8 |
| 5.2 | 3.46 | 2.88 | 3.70 | -0.81 | 0.07 | 0.03 | 1.13 | 0.76 | 0.73 | -0.09 | -0.09 | -0.04 | 1.845 | 0.237 | 12.51 | 9.4 |
| 5.3 | 3.66 | 3.11 | 3.80 | -0.83 | 0.00 | 0.05 | 1.56 | 0.87 | 0.86 | -0.20 | -0.05 | -0.02 | 1.899 | 0.289 | 15.53 | 10.4 |
| 5.4 | 3.37 | 3.23 | 3.87 | -0.73 | -0.05 | 0.01 | 1.76 | 0.96 | 0.92 | -0.28 | -0.01 | 0.01 | 1.895 | 0.320 | 17.52 | 10.6 |
| 5.5 | 3.20 | 3.42 | 3.99 | -0.66 | -0.14 | -0.07 | 1.71 | 1.07 | 1.03 | -0.31 | -0.01 | -0.05 | 1.909 | 0.332 | 18.49 | 10.9 |
| 5.6 | 3.19 | 3.56 | 4.06 | -0.59 | -0.23 | -0.07 | 1.48 | 1.27 | 1.16 | -0.29 | -0.04 | -0.13 | 1.928 | 0.338 | 19.18 | 11.2 |
| 5.7 | 3.52 | 3.66 | 4.21 | -0.65 | -0.34 | -0.05 | 1.57 | 1.61 | 1.41 | -0.31 | -0.18 | -0.26 | 1.986 | 0.385 | 22.26 | 12.3 |
| 5.8 | 3.45 | 3.39 | 3.97 | -0.59 | -0.32 | 0.20 | 1.89 | 1.92 | 1.74 | -0.46 | -0.38 | -0.33 | 1.957 | 0.473 | 27.78 | 12.6 |
| 5.9 | 3.31 | 3.23 | 3.85 | -0.42 | -0.17 | 0.27 | 2.11 | 1.91 | 1.69 | -0.58 | -0.58 | -0.10 | 1.925 | 0.494 | 29.55 | 12.5 |
| 6.0 | 2.84 | 3.07 | 3.78 | -0.15 | 0.13 | 0.22 | 2.18 | 1.91 | 1.79 | -0.49 | -0.60 | -0.07 | 1.872 | 0.523 | 31.83 | 12.4 |
| 6.1 | 2.63 | 3.19 | 3.81 | -0.14 | 0.33 | 0.19 | 1.81 | 1.93 | 1.79 | -0.31 | -0.46 | 0.04 | 1.859 | 0.495 | 30.63 | 11.9 |
| 6.2 | 2.73 | 2.95 | 3.80 | -0.10 | 0.40 | 0.07 | 1.57 | 2.20 | 2.13 | -0.26 | -0.22 | 0.02 | 1.855 | 0.530 | 33.33 | 12.1 |
| 6.3 | 2.86 | 2.67 | 3.34 | -0.13 | 0.31 | 0.09 | 1.52 | 2.14 | 2.30 | -0.13 | -0.08 | -0.06 | 1.806 | 0.550 | 35.14 | 11.7 |
| 6.4 | 2.86 | 2.37 | 2.98 | -0.19 | 0.22 | 0.14 | 1.48 | 1.96 | 2.05 | -0.10 | -0.01 | -0.05 | 1.736 | 0.527 | 34.18 | 10.6 |
| 6.5 | 2.99 | 2.37 | 2.95 | -0.28 | 0.10 | 0.16 | 1.40 | 1.52 | 1.64 | -0.11 | -0.05 | 0.00 | 1.722 | 0.441 | 29.02 | 9.5 |
| 6.6 | 3.07 | 2.66 | 3.28 | -0.29 | 0.13 | 0.10 | 1.50 | 1.37 | 1.50 | -0.22 | -0.13 | 0.03 | 1.781 | 0.410 | 27.41 | 9.8 |
| 6.7 | 3.04 | 2.81 | 3.38 | -0.24 | 0.18 | 0.12 | 1.49 | 1.41 | 1.66 | -0.27 | -0.13 | 0.02 | 1.803 | 0.422 | 28.67 | 10.2 |
| 6.8 | 3.12 | 2.87 | 3.37 | -0.13 | 0.24 | 0.06 | 1.47 | 1.45 | 1.74 | -0.34 | -0.12 | 0.06 | 1.818 | 0.427 | 29.40 | 10.5 |
| 6.9 | 3.21 | 2.95 | 3.32 | 0.02 | 0.29 | 0.01 | 1.53 | 1.46 | 1.78 | -0.24 | -0.01 | 0.00 | 1.830 | 0.435 | 30.40 | 10.7 |
| 7.0 | 3.20 | 2.95 | 3.30 | 0.00 | 0.25 | 0.09 | 1.64 | 1.50 | 1.74 | -0.11 | 0.08 | -0.05 | 1.829 | 0.445 | 31.54 | 10.8 |
| 7.1 | 3.16 | 3.05 | 3.39 | -0.05 | 0.18 | 0.12 | 1.62 | 1.44 | 1.75 | -0.07 | 0.20 | 0.04 | 1.841 | 0.435 | 31.33 | 10.8 |
| 7.2 | 3.24 | 3.18 | 3.40 | -0.12 | -0.03 | 0.03 | 1.60 | 1.53 | 1.85 | -0.04 | 0.17 | 0.05 | 1.863 | 0.446 | 32.53 | 11.2 |
| 7.3 | 3.34 | 3.21 | 3.39 | -0.18 | -0.06 | 0.03 | 1.68 | 1.63 | 1.93 | -0.14 | 0.02 | 0.03 | 1.878 | 0.466 | 34.45 | 11.6 |
| 7.4 | 3.36 | 3.23 | 3.32 | -0.11 | -0.03 | -0.01 | 1.84 | 1.68 | 2.01 | -0.20 | -0.04 | 0.02 | 1.883 | 0.489 | 36.71 | 11.9 |
| 7.5 | 3.30 | 3.31 | 3.23 | -0.07 | 0.01 | 0.01 | 2.00 | 1.78 | 2.02 | -0.22 | -0.08 | -0.01 | 1.882 | 0.514 | 39.05 | 12.2 |
| 7.6 | 3.11 | 3.29 | 3.21 | 0.07 | 0.05 | 0.01 | 2.05 | 1.91 | 1.97 | -0.27 | -0.09 | -0.02 | 1.867 | 0.530 | 40.79 | 12.2 |
| 7.7 | 3.03 | 3.26 | 3.24 | 0.19 | 0.09 | 0.03 | 1.96 | 1.98 | 1.96 | -0.14 | -0.11 | -0.04 | 1.860 | 0.530 | 41.33 | 12.1 |
| 7.8 | 3.07 | 3.24 | 3.29 | 0.20 | 0.15 | 0.07 | 1.90 | 2.05 | 2.02 | -0.03 | -0.07 | 0.00 | 1.867 | 0.533 | 42.12 | 12.2 |
| 7.9 | 3.10 | 3.22 | 3.27 | 0.20 | 0.15 | 0.04 | 1.92 | 2.10 | 2.08 | 0.09 | -0.02 | 0.10 | 1.868 | 0.543 | 43.51 | 12.3 |
| 8.0 | 3.17 | 3.31 | 3.33 | 0.14 | 0.12 | -0.11 | 1.93 | 2.10 | 2.19 | 0.17 | -0.01 | 0.11 | 1.890 | 0.549 | 44.50 | 12.6 |
| 8.1 | 3.19 | 3.40 | 3.15 | 0.11 | 0.14 | -0.20 | 2.08 | 2.43 | 2.37 | 0.27 | -0.02 | -0.02 | 1.900 | 0.603 | 49.48 | 13.4 |
| 8.2 | 3.06 | 3.11 | 2.99 | -0.08 | 0.16 | -0.15 | 2.14 | 2.69 | 2.27 | 0.35 | 0.05 | -0.15 | 1.859 | 0.636 | 52.87 | 13.3 |
| 8.3 | 3.04 | 2.78 | 3.00 | -0.21 | 0.09 | -0.08 | 2.05 | 2.62 | 2.22 | 0.22 | 0.06 | -0.16 | 1.827 | 0.629 | 52.94 | 13.0 |
| 8.4 | 3.09 | 2.70 | 2.96 | -0.17 | 0.08 | -0.09 | 2.10 | 2.45 | 2.25 | 0.13 | 0.03 | -0.18 | 1.817 | 0.623 | 53.06 | 12.7 |
| 8.5 | 3.10 | 2.71 | 2.90 | -0.14 | 0.10 | -0.05 | 2.09 | 2.33 | 2.16 | 0.16 | 0.02 | -0.28 | 1.808 | 0.606 | 52.17 | 12.4 |
| 8.6 | 3.19 | 2.85 | 3.01 | -0.18 | 0.11 | 0.05 | 2.16 | 2.28 | 2.12 | 0.20 | 0.06 | -0.27 | 1.836 | 0.596 | 51.92 | 12.6 |
| 8.7 | 3.19 | 3.00 | 3.04 | -0.25 | 0.07 | 0.06 | 2.27 | 2.46 | 2.19 | 0.25 | 0.06 | -0.29 | 1.860 | 0.620 | 54.64 | 13.2 |
| 8.8 | 3.20 | 2.87 | 3.08 | -0.41 | 0.07 | 0.19 | 2.34 | 2.76 | 2.22 | 0.21 | 0.04 | -0.35 | 1.865 | 0.655 | 58.45 | 13.9 |
| 8.9 | 3.28 | 2.52 | 3.13 | -0.52 | 0.07 | 0.32 | 2.52 | 2.79 | 2.33 | 0.04 | 0.05 | -0.24 | 1.856 | 0.686 | 61.87 | 14.3 |
| 9.0 | 3.12 | 2.40 | 3.11 | -0.47 | 0.06 | 0.30 | 2.86 | 2.58 | 2.51 | -0.13 | 0.04 | -0.14 | 1.842 | 0.719 | 65.59 | 14.5 |
| 9.1 | 2.72 | 2.41 | 2.90 | -0.42 | 0.11 | 0.32 | 2.89 | 2.49 | 2.64 | -0.23 | 0.04 | -0.15 | 1.796 | 0.745 | 68.68 | 14.3 |
| 9.2 | 2.59 | 2.45 | 2.79 | -0.32 | 0.07 | 0.42 | 2.69 | 2.42 | 2.54 | -0.37 | 0.10 | -0.06 | 1.769 | 0.721 | 67.27 | 13.6 |
| 9.3 | 2.53 | 2.51 | 2.75 | -0.12 | 0.02 | 0.39 | 2.61 | 2.48 | 2.61 | -0.39 | 0.08 | 0.08 | 1.767 | 0.726 | 68.47 | 13.6 |
| 9.4 | 2.55 | 2.40 | 2.58 | -0.05 | 0.00 | 0.35 | 2.52 | 2.54 | 2.53 | -0.32 | 0.07 | 0.17 | 1.743 | 0.726 | 69.15 | 13.4 |
| 9.5 | 2.60 | 2.35 | 2.63 | 0.04 | 0.00 | 0.25 | 2.51 | 2.41 | 2.38 | -0.32 | 0.00 | 0.26 | 1.736 | 0.701 | 67.49 | 12.9 |
| 9.6 | 2.61 | 2.47 | 2.71 | 0.13 | 0.07 | 0.15 | 2.56 | 2.35 | 2.42 | -0.22 | 0.01 | 0.24 | 1.755 | 0.697 | 67.78 | 13.1 |
| 9.7 | 2.59 | 2.58 | 2.73 | 0.13 | 0.06 | 0.12 | 2.57 | 2.44 | 2.39 | -0.13 | 0.06 | 0.27 | 1.766 | 0.699 | 68.71 | 13.2 |
| 9.8 | 2.58 | 2.61 | 2.86 | 0.08 | 0.00 | -0.04 | 2.61 | 2.60 | 2.47 | -0.08 | 0.05 | 0.30 | 1.789 | 0.715 | 71.01 | 13.7 |
| 9.9 | 2.59 | 2.52 | 2.87 | 0.06 | 0.00 | -0.12 | 2.66 | 2.76 | 2.68 | -0.14 | 0.00 | 0.13 | 1.797 | 0.752 | 75.43 | 14.3 |
| 10.0 | 2.56 | 2.36 | 2.72 | 0.16 | 0.00 | -0.05 | 2.73 | 2.79 | 2.82 | -0.16 | -0.06 | 0.06 | 1.778 | 0.782 | 79.26 | 14.7 |
| 10.1 | 2.52 | 2.27 | 2.60 | 0.22 | 0.14 | -0.04 | 2.80 | 2.73 | 2.84 | -0.10 | -0.13 | 0.06 | 1.758 | 0.794 | 81.26 | 14.7 |
| 10.2 | 2.47 | 2.31 | 2.51 | 0.31 | 0.24 | -0.04 | 2.87 | 2.66 | 2.82 | -0.04 | 0.00 | 0.03 | 1.750 | 0.795 | 82.17 | 14.7 |
| 10.3 | 2.40 | 2.40 | 2.56 | 0.37 | 0.22 | -0.04 | 2.97 | 2.77 | 2.79 | 0.13 | 0.08 | 0.02 | 1.762 | 0.807 | 84.20 | 14.9 |
| 10.4 | 2.24 | 2.32 | 2.59 | 0.28 | 0.22 | -0.04 | 3.05 | 2.95 | 2.99 | 0.31 | 0.18 | -0.03 | 1.762 | 0.850 | 89.62 | 15.6 |
| 10.5 | 2.10 | 2.18 | 2.38 | 0.13 | 0.11 | 0.05 | 2.99 | 3.02 | 3.17 | 0.39 | 0.25 | -0.04 | 1.732 | 0.883 | 93.99 | 15.9 |
| 11.0 | 1.70 | 1.74 | 1.90 | -0.10 | -0.09 | -0.02 | 2.83 | 3.07 | 2.68 | 0.12 | 0.09 | -0.02 | 1.604 | 0.891 | 99.37 | 15.3 |
| 11.5 | 1.63 | 1.26 | 1.87 | -0.19 | 0.05 | 0.02 | 2.57 | 2.94 | 2.79 | 0.02 | 0.16 | -0.05 | 1.545 | 0.897 | 104.50 | 15.2 |
| 12.0 | 1.22 | 0.96 | 1.39 | 0.04 | -0.17 | 0.01 | 2.76 | 2.74 | 3.06 | 0.08 | 0.14 | -0.03 | 1.463 | 0.974 | 118.50 | 16.6 |
| 12.5 | 1.12 | 0.85 | 1.04 | -0.34 | -0.14 | 0.04 | 2.30 | 2.34 | 2.56 | 0.24 | -0.07 | -0.07 | 1.343 | 0.893 | 113.17 | 14.8 |
| 13.0 | 1.19 | 0.92 | 0.84 | -0.30 | 0.01 | 0.06 | 2.31 | 2.19 | 2.34 | -0.07 | -0.02 | -0.02 | 1.317 | 0.867 | 114.21 | 14.1 |
| 13.5 | 0.99 | 0.77 | 1.00 | -0.21 | -0.03 | 0.07 | 2.17 | 2.09 | 2.17 | -0.06 | -0.05 | 0.01 | 1.276 | 0.841 | 115.10 | 13.5 |
| 14.0 | 1.00 | 0.74 | 0.88 | -0.21 | 0.01 | 0.12 | 2.15 | 2.08 | 2.04 | -0.16 | -0.03 | -0.04 | 1.253 | 0.835 | 118.41 | 13.3 |
| 14.5 | 0.80 | 0.55 | 0.94 | -0.11 | 0.02 | 0.08 | 2.02 | 1.86 | 2.08 | -0.19 | -0.04 | 0.04 | 1.201 | 0.826 | 121.42 | 13.2 |
| 15.0 | 0.94 | 0.68 | 0.67 | -0.01 | 0.01 | 0.03 | 2.20 | 1.95 | 2.20 | -0.39 | -0.19 | 0.28 | 1.227 | 0.863 | 131.24 | 13.9 |
| 15.5 | 0.73 | 0.70 | 0.66 | 0.04 | 0.01 | -0.04 | 1.79 | 1.61 | 1.78 | -0.16 | -0.04 | 0.09 | 1.131 | 0.762 | 119.76 | 11.7 |
| 16.0 | 0.96 | 0.87 | 0.87 | 0.07 | 0.05 | -0.09 | 1.82 | 1.67 | 1.74 | -0.06 | 0.00 | 0.01 | 1.197 | 0.729 | 118.16 | 10.7 |
| 16.5 | 0.92 | 0.86 | 0.88 | 0.03 | 0.08 | 0.00 | 1.96 | 1.80 | 1.94 | -0.02 | -0.02 | 0.00 | 1.221 | 0.779 | 130.22 | 11.8 |
| 17.0 | 0.64 | 0.69 | 0.61 | 0.00 | 0.05 | 0.05 | 2.15 | 1.82 | 1.98 | -0.02 | 0.08 | 0.12 | 1.170 | 0.848 | 146.10 | 13.8 |
| 17.5 | 0.42 | 0.57 | 0.52 | 0.00 | -0.03 | -0.01 | 2.00 | 1.85 | 1.95 | 0.00 | 0.00 | 0.06 | 1.118 | 0.864 | 153.26 | 14.5 |
| 18.0 | 0.24 | 0.47 | 0.40 | -0.02 | 0.11 | -0.04 | 1.84 | 1.79 | 1.85 | 0.03 | 0.11 | 0.05 | 1.057 | 0.864 | 157.70 | 15.2 |
| 18.5 | 0.24 | 0.29 | 0.20 | -0.03 | 0.04 | -0.05 | 1.75 | 1.71 | 1.78 | -0.04 | 0.11 | -0.02 | 1.001 | 0.872 | 163.45 | 16.0 |
| 19.0 | 0.08 | 0.17 | 0.07 | 0.02 | -0.04 | -0.04 | 1.59 | 1.62 | 1.64 | -0.07 | 0.10 | -0.03 | 0.930 | 0.870 | 167.56 | 17.0 |
| 19.5 | 0.01 | 0.00 | 0.03 | -0.02 | -0.06 | -0.05 | 1.44 | 1.37 | 1.35 | 0.00 | 0.07 | 0.00 | 0.837 | 0.829 | 163.92 | 17.6 |
| 20.0 | -0.01 | 0.09 | 0.04 | -0.06 | -0.07 | -0.02 | 1.25 | 1.26 | 1.22 | -0.03 | 0.02 | -0.01 | 0.800 | 0.777 | 157.47 | 16.8 |
| 20.5 | 0.08 | 0.08 | 0.09 | -0.06 | -0.07 | 0.02 | 1.12 | 1.14 | 1.11 | -0.06 | 0.02 | -0.04 | 0.778 | 0.721 | 149.89 | 15.6 |
| 21.0 | 0.12 | 0.08 | 0.15 | -0.05 | -0.06 | 0.02 | 1.01 | 1.02 | 1.03 | -0.05 | -0.02 | -0.01 | 0.755 | 0.673 | 143.34 | 14.7 |
| 21.5 | 0.17 | 0.11 | 0.17 | 0.02 | 0.00 | -0.02 | 0.93 | 0.91 | 0.94 | -0.05 | 0.00 | 0.01 | 0.737 | 0.627 | 136.65 | 13.6 |
| 22.0 | 0.18 | 0.18 | 0.19 | 0.01 | -0.03 | -0.03 | 0.91 | 0.84 | 0.92 | -0.05 | -0.02 | -0.02 | 0.738 | 0.601 | 134.09 | 12.7 |
| 22.5 | 0.23 | 0.23 | 0.19 | 0.01 | -0.02 | 0.00 | 0.84 | 0.78 | 0.86 | -0.03 | -0.02 | -0.01 | 0.731 | 0.564 | 128.69 | 11.8 |
| 23.0 | 0.28 | 0.27 | 0.24 | -0.03 | -0.02 | 0.02 | 0.83 | 0.81 | 0.84 | -0.03 | 0.00 | 0.00 | 0.753 | 0.551 | 128.35 | 10.8 |
| 23.5 | 0.25 | 0.30 | 0.24 | 0.02 | 0.00 | 0.00 | 0.81 | 0.77 | 0.78 | -0.05 | -0.01 | 0.01 | 0.738 | 0.532 | 126.80 | 10.7 |
| 24.0 | 0.25 | 0.28 | 0.27 | 0.03 | -0.02 | 0.00 | 0.79 | 0.72 | 0.75 | -0.04 | -0.01 | 0.00 | 0.729 | 0.516 | 125.63 | 10.4 |
| 24.5 | 0.24 | 0.34 | 0.27 | 0.03 | 0.00 | 0.00 | 0.74 | 0.73 | 0.69 | -0.02 | -0.02 | -0.01 | 0.727 | 0.496 | 123.12 | 10.0 |
| 25.0 | 0.25 | 0.31 | 0.29 | 0.01 | 0.02 | 0.00 | 0.70 | 0.73 | 0.72 | -0.01 | -0.03 | -0.01 | 0.724 | 0.495 | 125.33 | 10.0 |

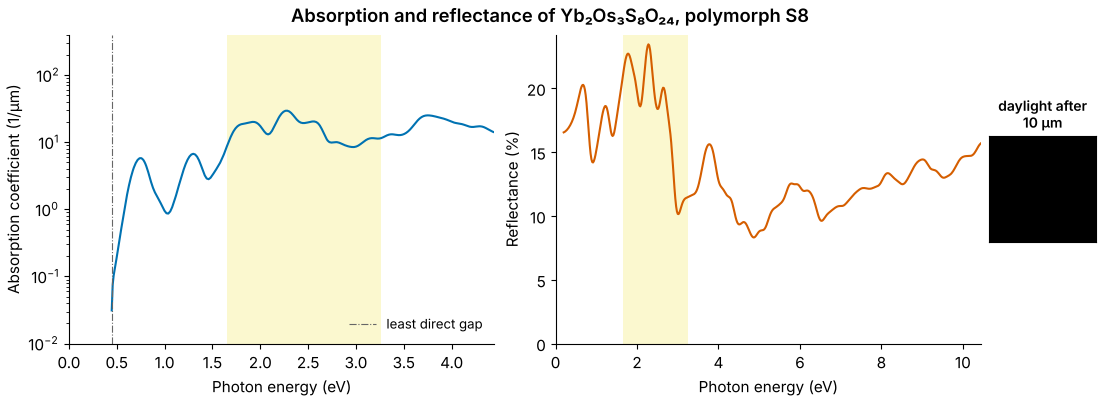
The absorption coefficient of the mean permittivity (left), and the reflectance face on as a mean over polarisations, smoothed by 0.05 eV (middle), with no correction to its gap. Yellow marks the visible range. The square is the colour of daylight after 10 µm of the crystal, with no loss to reflection.

Daylight that has passed 10 µm of the crystal has the CIELAB coordinates L* 0, a* 0, b* 0, which is black. Daylight and the eye are the CIE's standards, D65 and the observer of 1931.

These are the most prominent peaks of the mean ε₂ between bands below 10 eV, after smoothing by 0.1 eV. The shares are those of the transitions within 0.25 eV of each, by the shells on which they start and end.

| Energy (eV) | ε₂ | Largest shares |
| --- | --- | --- |
| 0.72 | 2.50 | Os d → Os d 43% and O p → Os d 13% |
| 1.30 | 1.78 | Os d → Os d 49%, O p → Os d 12% and Os d → O p 10% |
| 1.82 | 4.50 | Os d → Os d 51%, O p → Os d 15% and Os d → O p 10% |
| 2.24 | 4.15 | Os d → Os d 46%, O p → Os d 17% and Os d → O p 9% |
| 3.74 | 2.24 | Os d → Os d 31% and O p → Os d 27% |
| 6.22 | 1.93 | O p → Os d 48% and O p → O p 11% |

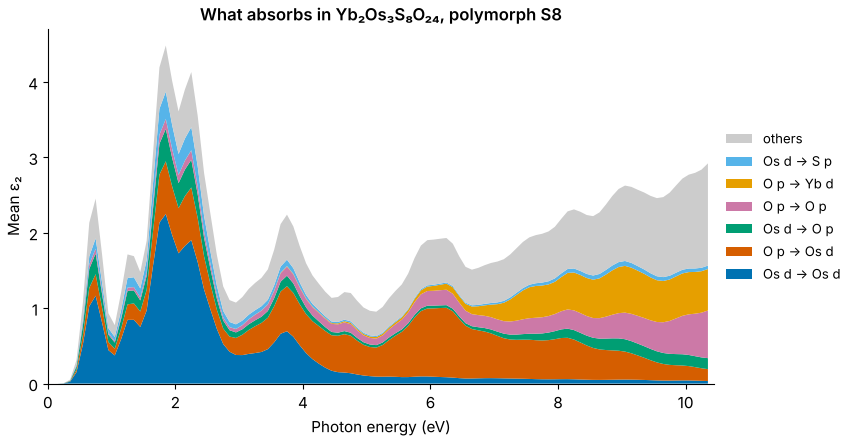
The mean ε₂, with no correction to its gap, smoothed by 0.1 eV and split by the shells on which its transitions start and end. The shares are those at the coarser mesh's points, by the states' weights in the atoms' spheres.

#### Energy loss and films

A fast electron loses energy in proportion to −Im(1/ε), which peaks at a plasmon, where ε₁ passes through zero. A peak at which ε₁ stays far from zero comes from transitions between bands, and the main plasmon can lie above the range shown. Local fields, which are left out, move such peaks, and transitions above 30 eV count here only by their static part. The curve is highest near the end of its range, and isn't reliable there, since local fields can damp such a rise strongly and the calculated bands are running out.

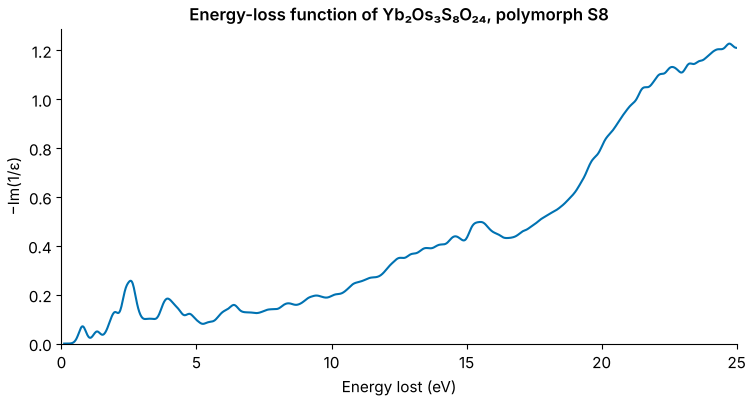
The loss function of the mean permittivity, as fast electrons would see it at small angles, with no correction to its gap, smoothed by 0.1 eV.

| Peak (eV) | −Im(1/ε) | ε₁ there | ε₂ there |
| --- | --- | --- | --- |
| 2.56 | 0.26 | 1.81 | 2.46 |

A free-standing film of thickness d passes the share |(1 − r²) e^(iδ) / (1 − r² e^(2iδ))|² of the light, with r = (√ε − 1)/(√ε + 1) and δ = 2π √ε d/λ. The table gives it in %, for the mean permittivity.

| Wavelength (nm) | 50 nm | 200 nm | 1000 nm |
| --- | --- | --- | --- |
| 193 | 17.4 | 0.1 | 0.0 |
| 248 | 42.8 | 5.0 | 0.0 |
| 355 | 38.6 | 5.9 | 0.0 |
| 405 | 45.8 | 12.3 | 0.0 |
| 486 | 31.1 | 1.6 | 0.0 |
| 589 | 31.0 | 4.6 | 0.0 |
| 656 | 22.9 | 1.4 | 0.0 |
| 1064 | 52.8 | 47.8 | 4.3 |
| 1550 | 61.8 | 27.7 | 0.7 |
| 2500 | 86.1 | 43.8 | 67.0 |

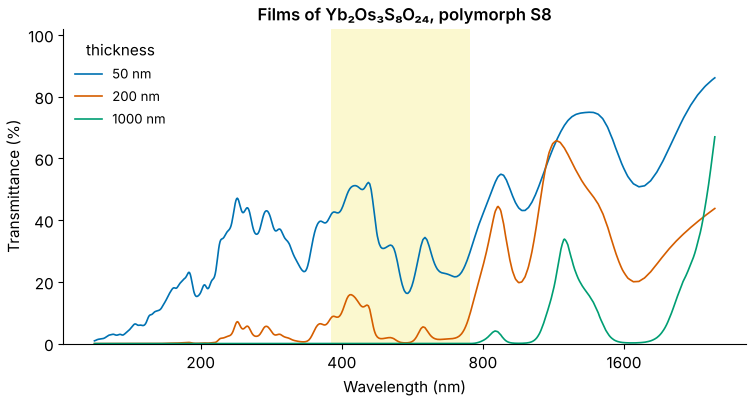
The transmittance of free-standing films of fine grains, with their interference fringes, with no correction to its gap. Yellow marks the visible range.

#### Refractive index

Under the gap the principal indices are the roots of the tensor's eigenvalues, and the birefringence is the greatest less the least. The lattice's part, which lowers the index in the infrared, is left out.

| Wavelength (nm) | Least | Middle | Greatest | Mean | Birefringence |
| --- | --- | --- | --- | --- | --- |
| 5000 | 1.889 | 2.105 | 3.224 | 2.406 | 1.335 |

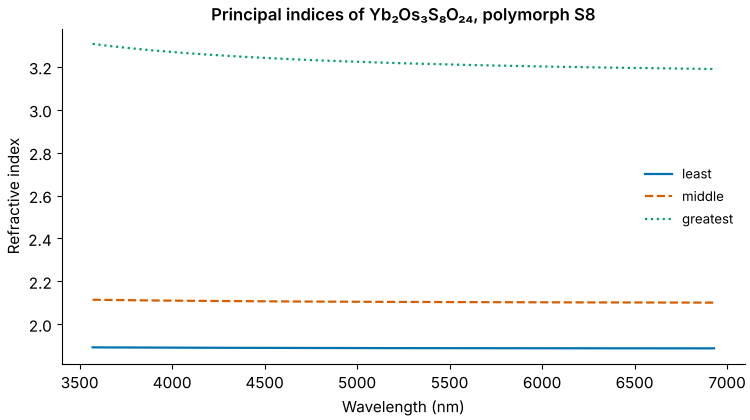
The three principal refractive indices where the crystal doesn't absorb by direct transitions, with no correction to its gap. The lattice's part is left out.

#### Error bars

Each value was found again from the coarser mesh's spectrum, and its error bar is the size of the change. That covers the sampling of the Brillouin zone alone. Neither covers excitons, local fields or the lattice's motion.

|  | Finer mesh | Coarser mesh | ± |
| --- | --- | --- | --- |
| Mean electronic permittivity | 5.964 | 23.309 | 17.345 |
| Least principal permittivity | 3.557 | 3.554 | 0.003 |
| Greatest principal permittivity | 9.940 | 61.997 | 52.057 |
| Mean index at 5000 nm | 2.4057 | 4.8850 | 2.4793 |
| Birefringence at 5000 nm without local fields | 1.3346 | 8.7743 | 7.4397 |
| Energy at which absorption first reaches 1 per µm (eV) | 0.580 | 0.447 | 0.133 |
| Absorption 0.5 eV above the least direct gap (1/µm) | 1.33 | 6.47 | 5.14 |
| Absorption 1 eV above the least direct gap (1/µm) | 2.85 | 2.16 | 0.69 |
| Reflectance at 589 nm (%) | 17.98 | 18.06 | 0.08 |

#### Limits

No hybrid's gap was found, because its starting point had no gap on its coarser mesh, so the spectrum keeps r²SCAN+rVV10+U's gap, which is probably too narrow.

The run with spin–orbit coupling gave no result, because its starting point had no gap on its coarser mesh.

The filling of the f shell comes from one start, and other fillings weren't searched here.

The band edges were sought only at the meshes' points, so the gaps are upper limits, which the error bars don't cover.

Local fields differ between the axes, so they can change the birefringence by far more than its error bar here. A self-consistent response to a field includes them, and this spectrum doesn't.

Gaussians at a few k-points give the absorption just above the edge as separate bumps, and what they spill under the least direct gap is cut from ε₂ but kept in ε₁. So the onset and any thin film's efficiency are rough.

Transitions within an open shell (d–d or f–f), which are weak but can set a crystal's colour, aren't described by independent electrons. Nor are the multiplets and the pull of a hole left in such a shell, so an edge that starts on one is rough.

The search for the band edges of S8 (P1) left out the spectrum's 2×2×2 mesh, which has a higher valence top and a lower conduction bottom. These are VASP's levels there in r²SCAN+rVV10+U.

```
 spin component 1
 k-point     1 :       0.2500    0.2500    0.2500
  band No.  band energies     occupation
    143       3.1319      1.00000
    144       3.7518      0.99604
    145       4.1350      0.00284
    146       4.5089      0.00000
```

With them the gap is 4.1350 − 3.7518 = 0.383 eV and not 0.441.



Further known sources of error: the limited number of empty bands.

## Carrier masses of Yb2Os3S8O24 (S8)

The bands are VASP's, in r²SCAN, with a Hubbard U where the polymorph has one.

The values are those of state S8, which stands for the polymorph.

### The bands

The cell, in Å, is the one relaxed in r²SCAN+rVV10, with 37 atoms. Tensors below are in its Cartesian frame, directions in square brackets are the nearest short multiples of its vectors, within 8°, and k-points are fractions of its reciprocal vectors.

```
    8.1423     0.0094     0.0053
   -2.0245     7.9379     0.0010
   -0.5367    -3.1058     8.2204
```

The density was found in r²SCAN+U without spin–orbit coupling, in VASP, with plane waves to 500 eV on a 4×4×3 mesh. rVV10, which serves the forces, is left out. The density didn't settle in the first tries, of 100 and 200 steps, which the time below includes. The energy was then minimised directly in 88 steps, and the iterations shown are a restart from those orbitals. U − J is 5.7 eV on Yb f, as fixed by matching HSE06's gap in this compound; 1.4 eV on Os d, as fixed by matching half of HSE06's gap in this compound. In the run that relaxed it, with no Hubbard term, the cell was a metal. The moments were started parallel, which needn't be the lowest order, with a net 3 μB, and the cell ended with 4.0. That state is kept at every temperature. That parts the two spins' edges by 6 meV for holes and 201 meV for electrons. Once heat disorders the moments both spins would count alike, which can double a band's effective density of states and add up to (k/e) ln 2 to the size of its Seebeck coefficient.

VASP printed these iterations, with the energy, its change and the residuals:

```
       N       E                     dE             d eps       ncg     rms          rms(c)
DAV:   1    -0.490378674399E+03   -0.49038E+03   -0.72764E-05 16260   0.423E-02    0.481E-02
DAV:   2    -0.490378670365E+03    0.40342E-05   -0.10860E-05 15081   0.221E-02    0.470E-02
DAV:   3    -0.490378671017E+03   -0.65261E-06   -0.51077E-06 15522   0.150E-02    0.450E-02
DAV:   4    -0.490378672625E+03   -0.16077E-05   -0.39733E-06 14937   0.151E-02    0.372E-02
DAV:   5    -0.490378676080E+03   -0.34548E-05   -0.57225E-06 14739   0.230E-02
   1 F= -.49037868E+03 E0= -.49037868E+03  d E =-.943513E-14  mag=     4.0000
```

Transport needs the bands' slopes within a few kT of each edge, which a uniform mesh smooths over where a valley is narrow. So the levels were found on a 6×6×6 mesh, and its spacing was then halved, up to three times, wherever a band bends sharply near an edge. That gave 449 distinct k-points, 112 of them on the uniform mesh. 9 valence and 8 conduction levels come within 1.2 eV of the edges, and BoltzTraP2 fitted each by a Fourier series that reaches 182 Å in real space. The density, the levels and the fit took 15732 s on 60 CPUs (AMD EPYC).

These are the levels in eV that VASP returned at the 160 k-points that come nearest to either edge, with the nearest first. V1 is the highest valence level and C1 the lowest conduction level.

| k | V3 | V2 | V1 | C1 | C2 | C3 |
| --- | --- | --- | --- | --- | --- | --- |
| (0, 0.5, 0) | 3.2719 | 3.4779 | 3.7444 | 4.1515 | 4.1908 | 4.2473 |
| (0, 0.5, 0.083) | 3.2714 | 3.4775 | 3.7442 | 4.1514 | 4.1906 | 4.2466 |
| (0.5, 0.5, 0.5) | 3.2237 | 3.3008 | 3.7110 | 4.1461 | 4.2177 | 4.3547 |
| (0.083, 0.417, 0) | 3.2751 | 3.4775 | 3.7439 | 4.1514 | 4.1920 | 4.2471 |
| (0.5, 0.5, 0.333) | 3.2290 | 3.3044 | 3.7130 | 4.1462 | 4.2182 | 4.3554 |
| (0.083, 0.417, −0.083) | 3.2745 | 3.4770 | 3.7438 | 4.1513 | 4.1912 | 4.2478 |
| (0, 0.5, 0.167) | 3.2701 | 3.4764 | 3.7436 | 4.1511 | 4.1899 | 4.2448 |
| (0.5, 0.5, 0.167) | 3.2393 | 3.3113 | 3.7172 | 4.1465 | 4.2193 | 4.3569 |
| (0.083, 0.417, 0.083) | 3.2746 | 3.4771 | 3.7435 | 4.1513 | 4.1923 | 4.2448 |
| (0.083, 0.417, −0.167) | 3.2730 | 3.4759 | 3.7434 | 4.1511 | 4.1900 | 4.2469 |
| (0.333, −0.333, −0.333) | 3.2287 | 3.3054 | 3.7145 | 4.1467 | 4.2217 | 4.3491 |
| (0.5, 0.5, 0) | 3.2442 | 3.3145 | 3.7194 | 4.1467 | 4.2200 | 4.3576 |
| (0.333, −0.333, 0.5) | 3.2248 | 3.3021 | 3.7110 | 4.1468 | 4.2193 | 4.3522 |
| (0.333, −0.333, −0.167) | 3.2369 | 3.3103 | 3.7207 | 4.1470 | 4.2226 | 4.3521 |
| (0.333, 0.5, −0.333) | 3.2946 | 3.3269 | 3.6644 | 4.1471 | 4.2156 | 4.3701 |
| (0.333, −0.333, 0.333) | 3.2294 | 3.3040 | 3.7133 | 4.1471 | 4.2181 | 4.3581 |
| (0.5, 0.333, −0.333) | 3.3045 | 3.3223 | 3.6619 | 4.1471 | 4.2156 | 4.3683 |
| (0.5, 0.333, −0.167) | 3.3107 | 3.3256 | 3.6679 | 4.1471 | 4.2168 | 4.3707 |
| (0, 0.5, 0.25) | 3.2683 | 3.4750 | 3.7429 | 4.1507 | 4.1889 | 4.2425 |
| (0.5, 0.333, 0.5) | 3.3029 | 3.3195 | 3.6558 | 4.1472 | 4.2176 | 4.3651 |
| (0.083, 0.417, 0.167) | 3.2732 | 3.4761 | 3.7428 | 4.1511 | 4.1920 | 4.2419 |
| (0.333, 0.5, −0.167) | 3.3013 | 3.3302 | 3.6702 | 4.1473 | 4.2163 | 4.3706 |
| (0.333, −0.333, 0) | 3.2413 | 3.3121 | 3.7232 | 4.1473 | 4.2213 | 4.3580 |
| (0.5, 0.333, 0) | 3.3149 | 3.3262 | 3.6679 | 4.1473 | 4.2202 | 4.3700 |
| (0.5, 0.333, 0.167) | 3.3134 | 3.3231 | 3.6615 | 4.1473 | 4.2224 | 4.3671 |
| (0.5, 0.333, 0.333) | 3.3076 | 3.3198 | 3.6556 | 4.1473 | 4.2210 | 4.3646 |
| (0.083, 0.417, −0.25) | 3.2709 | 3.4746 | 3.7427 | 4.1508 | 4.1887 | 4.2448 |
| (0.333, −0.333, 0.167) | 3.2377 | 3.3091 | 3.7194 | 4.1474 | 4.2191 | 4.3610 |
| (0.167, 0.333, −0.083) | 3.2833 | 3.4762 | 3.7426 | 4.1511 | 4.1940 | 4.2483 |
| (0.333, 0.5, 0.5) | 3.2917 | 3.3250 | 3.6578 | 4.1475 | 4.2160 | 4.3723 |
| (0.167, 0.333, 0) | 3.2841 | 3.4766 | 3.7425 | 4.1512 | 4.1956 | 4.2463 |
| (0.333, 0.5, 0) | 3.3049 | 3.3317 | 3.6695 | 4.1477 | 4.2174 | 4.3732 |
| (0.333, −0.167, −0.333) | 3.3106 | 3.3139 | 3.6596 | 4.1478 | 4.2238 | 4.3586 |
| (0, 0.5, 0.333) | 3.2663 | 3.4738 | 3.7422 | 4.1503 | 4.1875 | 4.2406 |
| (0.167, 0.333, −0.167) | 3.2813 | 3.4751 | 3.7422 | 4.1510 | 4.1922 | 4.2480 |
| (0.333, 0.5, 0.333) | 3.2958 | 3.3262 | 3.6569 | 4.1479 | 4.2170 | 4.3750 |
| (0.083, 0.417, 0.25) | 3.2713 | 3.4747 | 3.7421 | 4.1507 | 4.1909 | 4.2392 |
| (0.333, 0.5, 0.167) | 3.3024 | 3.3295 | 3.6627 | 4.1480 | 4.2178 | 4.3755 |
| (0.333, −0.167, 0.5) | 3.3081 | 3.3139 | 3.6573 | 4.1480 | 4.2208 | 4.3585 |
| (0.333, −0.167, −0.167) | 3.3142 | 3.3171 | 3.6680 | 4.1480 | 4.2253 | 4.3642 |
| (0.167, 0.333, 0.083) | 3.2837 | 3.4762 | 3.7420 | 4.1511 | 4.1966 | 4.2424 |
| (0.083, 0.417, −0.333) | 3.2688 | 3.4734 | 3.7419 | 4.1503 | 4.1875 | 4.2423 |
| (0.333, −0.167, 0) | 3.3154 | 3.3205 | 3.6739 | 4.1483 | 4.2239 | 4.3695 |
| (0.333, −0.167, 0.333) | 3.3094 | 3.3171 | 3.6631 | 4.1483 | 4.2195 | 4.3639 |
| (0, 0.5, 0.417) | 3.2648 | 3.4729 | 3.7416 | 4.1498 | 4.1864 | 4.2393 |
| (0.167, −0.333, −0.333) | 3.2863 | 3.3279 | 3.6717 | 4.1485 | 4.2195 | 4.3675 |
| (0.167, −0.167, 0.5) | 3.2372 | 3.2949 | 3.7152 | 4.1485 | 4.2222 | 4.3485 |
| (0.167, −0.167, −0.333) | 3.2405 | 3.2965 | 3.7203 | 4.1485 | 4.2245 | 4.3468 |
| (0.333, −0.167, 0.167) | 3.3131 | 3.3205 | 3.6713 | 4.1485 | 4.2211 | 4.3693 |
| (0, 0.5, 0.5) | 3.2643 | 3.4727 | 3.7415 | 4.1497 | 4.1860 | 4.2389 |
| (0.167, 0.333, −0.25) | 3.2788 | 3.4739 | 3.7415 | 4.1507 | 4.1904 | 4.2459 |
| (0.5, 0.167, 0.167) | 3.3159 | 3.5471 | 3.5590 | 4.1486 | 4.2238 | 4.3115 |
| (0.083, 0.417, 0.333) | 3.2693 | 3.4734 | 3.7414 | 4.1502 | 4.1892 | 4.2376 |
| (0.167, −0.333, 0.5) | 3.2838 | 3.3262 | 3.6647 | 4.1487 | 4.2178 | 4.3725 |
| (0.167, −0.333, −0.167) | 3.2907 | 3.3315 | 3.6799 | 4.1487 | 4.2195 | 4.3689 |
| (0.5, 0.167, 0) | 3.3166 | 3.5525 | 3.5629 | 4.1487 | 4.2210 | 4.3226 |
| (0.083, 0.417, −0.417) | 3.2673 | 3.4726 | 3.7413 | 4.1499 | 4.1866 | 4.2400 |
| (0.167, −0.167, −0.167) | 3.2464 | 3.2995 | 3.7294 | 4.1488 | 4.2251 | 4.3523 |
| (0.5, 0.167, 0.333) | 3.3118 | 3.5400 | 3.5586 | 4.1488 | 4.2216 | 4.3065 |
| (0.5, 0.167, −0.167) | 3.3129 | 3.5507 | 3.5664 | 4.1488 | 4.2166 | 4.3285 |
| (0.167, 0.333, 0.167) | 3.2822 | 3.4752 | 3.7412 | 4.1509 | 4.1966 | 4.2381 |
| (0.333, 0.333, −0.167) | 3.2973 | 3.5484 | 3.5738 | 4.1489 | 4.2102 | 4.3337 |
| (0.167, −0.333, 0) | 3.2928 | 3.3334 | 3.6810 | 4.1490 | 4.2180 | 4.3753 |
| (0.167, −0.167, 0.333) | 3.2397 | 3.2964 | 3.7188 | 4.1490 | 4.2208 | 4.3554 |
| (0.5, 0.167, 0.5) | 3.3081 | 3.5385 | 3.5621 | 4.1490 | 4.2166 | 4.3127 |
| (0.5, 0.167, −0.333) | 3.3085 | 3.5438 | 3.5661 | 4.1490 | 4.2145 | 4.3234 |
| (0.083, 0.417, 0.417) | 3.2677 | 3.4726 | 3.7410 | 4.1499 | 4.1875 | 4.2374 |
| (0.167, −0.333, 0.333) | 3.2861 | 3.3278 | 3.6655 | 4.1491 | 4.2164 | 4.3787 |
| (0.333, 0.333, 0) | 3.3021 | 3.5484 | 3.5709 | 4.1491 | 4.2141 | 4.3268 |
| (0.333, 0.333, −0.333) | 3.2908 | 3.5426 | 3.5739 | 4.1491 | 4.2092 | 4.3299 |
| (0.083, 0.417, 0.5) | 3.2669 | 3.4723 | 3.7409 | 4.1498 | 4.1866 | 4.2382 |
| (0.167, −0.333, 0.167) | 3.2906 | 3.3314 | 3.6736 | 4.1492 | 4.2166 | 4.3801 |
| (0.167, −0.167, 0) | 3.2494 | 3.3008 | 3.7333 | 4.1493 | 4.2238 | 4.3595 |
| (0.333, 0.333, 0.167) | 3.3007 | 3.5422 | 3.5680 | 4.1493 | 4.2177 | 4.3157 |
| (0.333, 0.333, 0.5) | 3.2896 | 3.5367 | 3.5709 | 4.1493 | 4.2119 | 4.3196 |
| (0.417, 0.167, 0) | 3.3136 | 3.4973 | 3.6867 | 4.1493 | 4.2167 | 4.2640 |
| (0.417, 0.167, 0.083) | 3.3140 | 3.4962 | 3.6849 | 4.1493 | 4.2198 | 4.2568 |
| (0.417, 0.167, 0.167) | 3.3131 | 3.4941 | 3.6833 | 4.1493 | 4.2220 | 4.2487 |
| (0.5, 0.083, 0.083) | 3.3184 | 3.4993 | 3.6808 | 4.1493 | 4.2225 | 4.2579 |
| (0.5, 0.083, 0.167) | 3.3175 | 3.4973 | 3.6792 | 4.1493 | 4.2230 | 4.2517 |
| (0.5, 0.083, 0.25) | 3.3160 | 3.4947 | 3.6780 | 4.1493 | 4.2215 | 4.2466 |
| (0.5, 0.083, 0.333) | 3.3143 | 3.4923 | 3.6777 | 4.1493 | 4.2181 | 4.2445 |
| (0.167, 0.333, −0.333) | 3.2765 | 3.4727 | 3.7407 | 4.1504 | 4.1889 | 4.2427 |
| (0.333, 0.333, 0.333) | 3.2947 | 3.5363 | 3.5680 | 4.1494 | 4.2164 | 4.3122 |
| (0.417, 0.167, 0.25) | 3.3113 | 3.4916 | 3.6823 | 4.1494 | 4.2216 | 4.2430 |
| (0.417, 0.167, −0.167) | 3.3097 | 3.4959 | 3.6889 | 4.1494 | 4.2106 | 4.2691 |
| (0.417, 0.167, −0.083) | 3.3121 | 3.4972 | 3.6881 | 4.1494 | 4.2135 | 4.2684 |
| (0.5, 0.083, 0) | 3.3184 | 3.5002 | 3.6825 | 4.1494 | 4.2209 | 4.2629 |
| (0.5, 0.083, 0.417) | 3.3127 | 3.4907 | 3.6784 | 4.1494 | 4.2143 | 4.2450 |
| (0.5, 0.083, −0.083) | 3.3174 | 3.4998 | 3.6839 | 4.1494 | 4.2187 | 4.2654 |
| (0.25, 0.25, −0.083) | 3.2953 | 3.4757 | 3.7406 | 4.1508 | 4.1988 | 4.2473 |
| (0, 0, 0.5) | 3.2440 | 3.2866 | 3.7184 | 4.1495 | 4.2234 | 4.3472 |
| (0.167, 0, 0.5) | 3.2919 | 3.3175 | 3.6650 | 4.1495 | 4.2223 | 4.3605 |
| (0.167, 0, −0.333) | 3.2931 | 3.3184 | 3.6687 | 4.1495 | 4.2225 | 4.3642 |
| (0.167, −0.167, 0.167) | 3.2460 | 3.2995 | 3.7278 | 4.1495 | 4.2218 | 4.3609 |
| (0.333, 0, −0.333) | 3.3068 | 3.5477 | 3.5511 | 4.1495 | 4.2196 | 4.3153 |
| (0.417, 0.167, 0.333) | 3.3090 | 3.4895 | 3.6821 | 4.1495 | 4.2174 | 4.2425 |
| (0.417, 0.167, −0.25) | 3.3072 | 3.4938 | 3.6888 | 4.1495 | 4.2083 | 4.2666 |
| (0.5, 0.083, 0.5) | 3.3117 | 3.4903 | 3.6798 | 4.1495 | 4.2118 | 4.2476 |
| (0.5, 0.083, −0.417) | 3.3115 | 3.4913 | 3.6816 | 4.1495 | 4.2111 | 4.2516 |
| (0.5, 0.083, −0.333) | 3.3123 | 3.4933 | 3.6833 | 4.1495 | 4.2120 | 4.2566 |
| (0.5, 0.083, −0.25) | 3.3138 | 3.4958 | 3.6843 | 4.1495 | 4.2139 | 4.2614 |
| (0.5, 0.083, −0.167) | 3.3157 | 3.4981 | 3.6846 | 4.1495 | 4.2163 | 4.2647 |
| (0.417, 0.125, 0.167) | 3.3148 | 3.4797 | 3.7217 | 4.1495 | 4.2214 | 4.2276 |
| (0.417, 0.125, 0.25) | 3.3132 | 3.4778 | 3.7207 | 4.1495 | 4.2175 | 4.2246 |
| (0.458, 0.083, 0.083) | 3.3181 | 3.4822 | 3.7215 | 4.1495 | 4.2205 | 4.2362 |
| (0.458, 0.083, 0.125) | 3.3178 | 3.4816 | 3.7208 | 4.1495 | 4.2215 | 4.2325 |
| (0.458, 0.083, 0.167) | 3.3173 | 3.4808 | 3.7202 | 4.1495 | 4.2219 | 4.2289 |
| (0.458, 0.083, 0.208) | 3.3166 | 3.4799 | 3.7197 | 4.1495 | 4.2205 | 4.2268 |
| (0.458, 0.083, 0.25) | 3.3158 | 3.4789 | 3.7192 | 4.1495 | 4.2171 | 4.2267 |
| (0.458, 0.083, 0.292) | 3.3149 | 3.4780 | 3.7188 | 4.1495 | 4.2132 | 4.2272 |
| (0.458, 0.083, 0.333) | 3.3140 | 3.4771 | 3.7186 | 4.1495 | 4.2095 | 4.2280 |
| (0.5, 0.042, 0.208) | 3.3175 | 3.4809 | 3.7185 | 4.1495 | 4.2174 | 4.2316 |
| (0.5, 0.042, 0.25) | 3.3167 | 3.4799 | 3.7180 | 4.1495 | 4.2148 | 4.2306 |
| (0.5, 0.042, 0.292) | 3.3159 | 3.4789 | 3.7176 | 4.1495 | 4.2117 | 4.2301 |
| (0.5, 0.042, 0.333) | 3.3151 | 3.4780 | 3.7173 | 4.1495 | 4.2088 | 4.2299 |
| (0.333, 0, 0.5) | 3.3052 | 3.5449 | 3.5538 | 4.1496 | 4.2194 | 4.3114 |
| (0.333, 0, −0.167) | 3.3102 | 3.5522 | 3.5555 | 4.1496 | 4.2213 | 4.3234 |
| (0.333, 0.25, −0.083) | 3.3030 | 3.4951 | 3.6919 | 4.1496 | 4.2081 | 4.2705 |
| (0.417, 0, 0.5) | 3.3111 | 3.4925 | 3.6762 | 4.1496 | 4.2139 | 4.2470 |
| (0.417, 0, −0.417) | 3.3115 | 3.4930 | 3.6750 | 4.1496 | 4.2140 | 4.2479 |
| (0.417, 0, −0.333) | 3.3126 | 3.4948 | 3.6746 | 4.1496 | 4.2153 | 4.2508 |
| (0.417, 0, −0.25) | 3.3141 | 3.4974 | 3.6750 | 4.1496 | 4.2174 | 4.2549 |
| (0.417, 0.167, 0.417) | 3.3068 | 3.4882 | 3.6829 | 4.1496 | 4.2121 | 4.2455 |
| (0.417, 0.167, 0.5) | 3.3051 | 3.4882 | 3.6843 | 4.1496 | 4.2084 | 4.2502 |
| (0.417, 0.167, −0.417) | 3.3045 | 3.4894 | 3.6861 | 4.1496 | 4.2067 | 4.2558 |
| (0.417, 0.167, −0.333) | 3.3053 | 3.4914 | 3.6878 | 4.1496 | 4.2068 | 4.2616 |
| (0.417, 0.125, 0) | 3.3154 | 3.4817 | 3.7242 | 4.1496 | 4.2151 | 4.2435 |
| (0.417, 0.125, 0.042) | 3.3157 | 3.4815 | 3.7236 | 4.1496 | 4.2168 | 4.2404 |
| (0.417, 0.125, 0.083) | 3.3157 | 3.4811 | 3.7230 | 4.1496 | 4.2184 | 4.2366 |
| (0.417, 0.125, 0.125) | 3.3154 | 3.4805 | 3.7224 | 4.1496 | 4.2200 | 4.2322 |
| (0.417, 0.125, 0.208) | 3.3141 | 3.4788 | 3.7212 | 4.1496 | 4.2217 | 4.2239 |
| (0.417, 0.125, 0.292) | 3.3122 | 3.4769 | 3.7203 | 4.1496 | 4.2130 | 4.2259 |
| (0.417, 0.125, 0.333) | 3.3112 | 3.4761 | 3.7202 | 4.1496 | 4.2090 | 4.2272 |
| (0.458, 0, −0.417) | 3.3134 | 3.4773 | 3.7164 | 4.1496 | 4.2040 | 4.2313 |
| (0.458, 0, −0.375) | 3.3139 | 3.4779 | 3.7164 | 4.1496 | 4.2055 | 4.2319 |
| (0.458, 0.083, 0) | 3.3180 | 3.4829 | 3.7226 | 4.1496 | 4.2180 | 4.2420 |
| (0.458, 0.083, 0.042) | 3.3182 | 3.4827 | 3.7221 | 4.1496 | 4.2194 | 4.2394 |
| (0.5, 0.042, 0.083) | 3.3191 | 3.4832 | 3.7202 | 4.1496 | 4.2207 | 4.2375 |
| (0.5, 0.042, 0.125) | 3.3187 | 3.4826 | 3.7196 | 4.1496 | 4.2204 | 4.2353 |
| (0.5, 0.042, 0.167) | 3.3182 | 3.4819 | 3.7190 | 4.1496 | 4.2193 | 4.2332 |
| (0.5, 0.042, 0.375) | 3.3145 | 3.4772 | 3.7173 | 4.1496 | 4.2062 | 4.2300 |
| (0.5, 0.042, 0.417) | 3.3139 | 3.4766 | 3.7174 | 4.1496 | 4.2041 | 4.2302 |
| (0.5, 0.042, −0.458) | 3.3131 | 3.4764 | 3.7185 | 4.1496 | 4.2023 | 4.2318 |
| (0.167, 0.333, 0.25) | 3.2801 | 3.4739 | 3.7404 | 4.1506 | 4.1951 | 4.2349 |
| (0.25, 0.25, 0) | 3.2966 | 3.4759 | 3.7404 | 4.1508 | 4.2013 | 4.2443 |
| (0.5, 0, 0.333) | 3.3151 | 3.4730 | 3.7330 | 4.1497 | 4.2019 | 4.2286 |
| (0.5, 0, 0.5) | 3.3138 | 3.4712 | 3.7320 | 4.1497 | 4.1956 | 4.2277 |
| (0.333, 0.25, 0) | 3.3048 | 3.4949 | 3.6906 | 4.1497 | 4.2111 | 4.2659 |
| (0.333, 0.25, 0.083) | 3.3050 | 3.4936 | 3.6890 | 4.1497 | 4.2141 | 4.2587 |
| (0.333, 0.25, 0.167) | 3.3039 | 3.4915 | 3.6875 | 4.1497 | 4.2162 | 4.2511 |
| (0.333, 0.25, −0.25) | 3.2972 | 3.4923 | 3.6926 | 4.1497 | 4.2037 | 4.2696 |
| (0.333, 0.25, −0.167) | 3.3003 | 3.4941 | 3.6927 | 4.1497 | 4.2056 | 4.2717 |
| (0.417, 0, 0.333) | 3.3128 | 3.4953 | 3.6795 | 4.1497 | 4.2174 | 4.2513 |
| (0.417, 0, 0.417) | 3.3116 | 3.4933 | 3.6778 | 4.1497 | 4.2152 | 4.2482 |
| (0.417, 0, −0.167) | 3.3157 | 3.5000 | 3.6762 | 4.1497 | 4.2194 | 4.2594 |
| (0.417, 0, −0.083) | 3.3170 | 3.5019 | 3.6778 | 4.1497 | 4.2209 | 4.2630 |
| (0.417, 0.083, 0.25) | 3.3145 | 3.4740 | 3.7342 | 4.1497 | 4.2119 | 4.2239 |
| (0.417, 0.083, 0.333) | 3.3126 | 3.4724 | 3.7334 | 4.1497 | 4.2039 | 4.2252 |
| (0.417, 0.083, 0.417) | 3.3111 | 3.4713 | 3.7329 | 4.1497 | 4.1979 | 4.2267 |

BoltzTraP2 returned 3.7440 eV for the valence band's top and 4.1461 eV for the conduction band's bottom. Their difference is a gap of 0.402 eV, against 0.000 eV in the run that relaxed the cell, which had rVV10 and other settings, and no Hubbard term. The gap is left as it is, with no hybrid's correction.

A series can swing between its points, so 40 further k-points beside the edges were calculated and kept out of the fit:

| k | V1 calculated | V1 fitted | C1 calculated | C1 fitted |
| --- | --- | --- | --- | --- |
| (0.012, 0.495, 0.007) | 3.7440 | 3.7439 | 4.1515 | 4.1515 |
| (0.009, −0.474, −0.019) | 3.7336 | 3.7337 | 4.1515 | 4.1515 |
| (−0.032, −0.484, 0.047) | 3.7424 | 3.7421 | 4.1515 | 4.1514 |
| (−0.059, −0.432, −0.038) | 3.7428 | 3.7426 | 4.1515 | 4.1514 |
| (0.012, 0.495, 0.174) | 3.7430 | 3.7430 | 4.1511 | 4.1510 |
| (0.009, −0.474, 0.148) | 3.7325 | 3.7326 | 4.1511 | 4.1511 |
| (−0.032, −0.484, 0.214) | 3.7416 | 3.7413 | 4.1510 | 4.1509 |
| (−0.059, −0.432, 0.129) | 3.7424 | 3.7422 | 4.1512 | 4.1512 |
| (0.012, 0.495, 0.341) | 3.7416 | 3.7416 | 4.1502 | 4.1502 |
| (0.009, −0.474, 0.315) | 3.7310 | 3.7311 | 4.1503 | 4.1504 |
| (−0.032, −0.484, 0.381) | 3.7402 | 3.7398 | 4.1501 | 4.1501 |
| (−0.059, −0.432, 0.295) | 3.7410 | 3.7408 | 4.1505 | 4.1505 |
| (0.178, 0.329, 0.007) | 3.7425 | 3.7424 | 4.1511 | 4.1511 |
| (0.175, 0.359, −0.019) | 3.7353 | 3.7352 | 4.1509 | 4.1510 |
| (0.135, 0.349, 0.047) | 3.7394 | 3.7392 | 4.1514 | 4.1513 |
| (0.108, 0.401, −0.038) | 3.7435 | 3.7432 | 4.1513 | 4.1513 |
| (0.178, 0.329, −0.159) | 3.7425 | 3.7424 | 4.1509 | 4.1509 |
| (0.175, 0.359, −0.185) | 3.7355 | 3.7354 | 4.1507 | 4.1508 |
| (0.135, 0.349, −0.119) | 3.7391 | 3.7390 | 4.1512 | 4.1512 |
| (0.108, 0.401, −0.205) | 3.7429 | 3.7426 | 4.1509 | 4.1510 |
| (0.345, 0.495, −0.493) | 3.6620 | 3.6619 | 4.1473 | 4.1474 |
| (0.342, −0.474, 0.481) | 3.6767 | 3.6766 | 4.1472 | 4.1472 |
| (0.301, −0.484, −0.453) | 3.6505 | 3.6506 | 4.1477 | 4.1477 |
| (0.274, −0.432, 0.462) | 3.6644 | 3.6646 | 4.1478 | 4.1478 |
| (0.345, 0.495, −0.326) | 3.6685 | 3.6685 | 4.1470 | 4.1470 |
| (0.342, −0.474, −0.352) | 3.6823 | 3.6823 | 4.1468 | 4.1468 |
| (0.301, −0.484, −0.286) | 3.6579 | 3.6580 | 4.1475 | 4.1474 |
| (0.274, −0.432, −0.371) | 3.6700 | 3.6703 | 4.1475 | 4.1474 |
| (−0.488, 0.495, 0.174) | 3.7172 | 3.7172 | 4.1464 | 4.1465 |
| (−0.491, −0.474, 0.148) | 3.7160 | 3.7160 | 4.1465 | 4.1465 |
| (0.468, −0.484, 0.214) | 3.7150 | 3.7150 | 4.1465 | 4.1465 |
| (0.441, −0.432, 0.129) | 3.7183 | 3.7181 | 4.1467 | 4.1467 |
| (−0.488, 0.495, 0.341) | 3.7130 | 3.7130 | 4.1462 | 4.1462 |
| (−0.491, −0.474, 0.315) | 3.7119 | 3.7119 | 4.1462 | 4.1462 |
| (0.468, −0.484, 0.381) | 3.7112 | 3.7111 | 4.1462 | 4.1462 |
| (0.441, −0.432, 0.295) | 3.7138 | 3.7136 | 4.1464 | 4.1464 |
| (−0.488, 0.495, −0.493) | 3.7109 | 3.7109 | 4.1461 | 4.1461 |
| (−0.491, −0.474, 0.481) | 3.7086 | 3.7086 | 4.1461 | 4.1461 |
| (0.468, −0.484, −0.453) | 3.7108 | 3.7108 | 4.1461 | 4.1461 |
| (0.441, −0.432, 0.462) | 3.7108 | 3.7106 | 4.1462 | 4.1462 |

Over all the bands, weighted by how near each level is to its edge, the root mean square miss is 0.2 meV. The series doesn't overshoot the calculated edges.

### Valleys and band edges

A valley is a minimum of a band's distance from the gap. Minima with a barrier of under 15 meV between them count as one valley, which is placed at a point of symmetry if it holds one, and its depth is that of its lowest point. These lie within 0.3 eV of their edge. Copies are those that symmetry makes, less any that are joined in that way, and more copies or bands hold more carriers at the same energy. Each band here holds one electron to a cell, since the two spins are counted apart.

| Carriers | k | Depth (eV) | Copies | Bands |
| --- | --- | --- | --- | --- |
| holes | (0, 0.5, 0) | 0.000 | 1 | 1 |
| holes | (0, 0, 0) | 0.006 | 1 | 1 |
| electrons | (0.5, 0.5, 0.5) | 0.000 | 1 | 1 |
| electrons | (0, 0.5, 0.5) | 0.040 | 1 | 1 |
| electrons | (0, 0, 0.5) | 0.200 | 1 | 1 |

The highest valence band is 0.52 eV wide among the calculated points, and the lowest conduction band 0.01 eV.

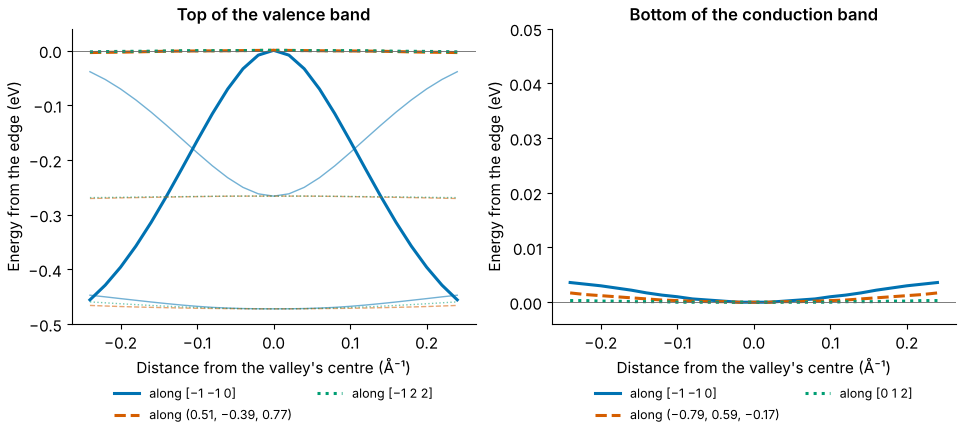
The interpolated bands of Yb2Os3S8O24 (S8) near each edge, in r²SCAN+U, along the three principal axes of that side's conductivity. Thick lines are the band at the edge, and thin ones any of the next three that come into view. The two panels have their own scales.

The band at the holes' edge, in eV from that edge, through k = (0, 0.5, 0):

| Distance (Å⁻¹) | Along [−1 −1 0] | Along (0.51, −0.39, 0.77) | Along [−1 2 2] |
| --- | --- | --- | --- |
| −0.24 | −0.4557 | −0.0037 | −0.0024 |
| −0.22 | −0.4288 | −0.0033 | −0.0019 |
| −0.20 | −0.3960 | −0.0030 | −0.0016 |
| −0.18 | −0.3575 | −0.0025 | −0.0014 |
| −0.16 | −0.3140 | −0.0019 | −0.0012 |
| −0.14 | −0.2664 | −0.0013 | −0.0008 |
| −0.12 | −0.2162 | −0.0010 | −0.0004 |
| −0.10 | −0.1651 | −0.0008 | −0.0002 |
| −0.08 | −0.1155 | −0.0006 | −0.0002 |
| −0.06 | −0.0704 | −0.0004 | −0.0002 |
| −0.04 | −0.0333 | −0.0001 | −0.0001 |
| −0.02 | −0.0084 | 0.0002 | 0.0002 |
| 0.00 | 0.0004 | 0.0004 | 0.0004 |
| 0.02 | −0.0084 | 0.0002 | 0.0002 |
| 0.04 | −0.0333 | −0.0001 | −0.0001 |
| 0.06 | −0.0704 | −0.0004 | −0.0002 |
| 0.08 | −0.1155 | −0.0006 | −0.0002 |
| 0.10 | −0.1651 | −0.0008 | −0.0002 |
| 0.12 | −0.2162 | −0.0010 | −0.0004 |
| 0.14 | −0.2664 | −0.0013 | −0.0008 |
| 0.16 | −0.3140 | −0.0019 | −0.0012 |
| 0.18 | −0.3575 | −0.0025 | −0.0014 |
| 0.20 | −0.3960 | −0.0030 | −0.0016 |
| 0.22 | −0.4288 | −0.0033 | −0.0019 |
| 0.24 | −0.4557 | −0.0037 | −0.0024 |

Its rise is its mean move away from the gap at ±0.04 Å⁻¹, and a parabola has m/mₑ = 3.81 eV Å² × k² over that rise. These masses are the fitted series' at this one point, and the next section's average over all the warm carriers.

| Along | Rise (meV) | Mass (mₑ) |
| --- | --- | --- |
| [−1 −1 0] | 33.70 | 0.18 |
| (0.51, −0.39, 0.77) | 0.50 | 12 |
| [−1 2 2] | 0.50 | 12 |

The band at the electrons' edge, in eV from that edge, through k = (0.5, 0.5, 0.5):

| Distance (Å⁻¹) | Along [−1 −1 0] | Along (−0.79, 0.59, −0.17) | Along [0 1 2] |
| --- | --- | --- | --- |
| −0.24 | 0.0036 | 0.0017 | 0.0003 |
| −0.22 | 0.0033 | 0.0014 | 0.0003 |
| −0.20 | 0.0030 | 0.0012 | 0.0002 |
| −0.18 | 0.0026 | 0.0010 | 0.0002 |
| −0.16 | 0.0022 | 0.0008 | 0.0001 |
| −0.14 | 0.0017 | 0.0006 | 0.0001 |
| −0.12 | 0.0013 | 0.0004 | 0.0001 |
| −0.10 | 0.0010 | 0.0003 | 0.0000 |
| −0.08 | 0.0006 | 0.0002 | 0.0000 |
| −0.06 | 0.0004 | 0.0001 | 0.0000 |
| −0.04 | 0.0002 | 0.0001 | 0.0000 |
| −0.02 | 0.0000 | 0.0000 | 0.0000 |
| 0.00 | 0.0000 | 0.0000 | 0.0000 |
| 0.02 | 0.0000 | 0.0000 | 0.0000 |
| 0.04 | 0.0002 | 0.0001 | 0.0000 |
| 0.06 | 0.0004 | 0.0001 | 0.0000 |
| 0.08 | 0.0006 | 0.0002 | 0.0000 |
| 0.10 | 0.0010 | 0.0003 | 0.0000 |
| 0.12 | 0.0013 | 0.0004 | 0.0001 |
| 0.14 | 0.0017 | 0.0006 | 0.0001 |
| 0.16 | 0.0022 | 0.0008 | 0.0001 |
| 0.18 | 0.0026 | 0.0010 | 0.0002 |
| 0.20 | 0.0030 | 0.0012 | 0.0002 |
| 0.22 | 0.0033 | 0.0014 | 0.0003 |
| 0.24 | 0.0036 | 0.0017 | 0.0003 |

Its rises and masses are found in the same way.

| Along | Rise (meV) | Mass (mₑ) |
| --- | --- | --- |
| [−1 −1 0] | 0.20 | flat |
| (−0.79, 0.59, −0.17) | 0.10 | flat |
| [0 1 2] | 0.00 | flat |

### Effective masses

The mass that counts for conduction averages over every valley and band that the carriers occupy. With one time τ between collisions, σ = ne²τ/m, so the calculated σ/τ and n give the tensor 1/m without any knowledge of τ.

For holes at 300 K, BoltzTraP2 returned these densities and conductivities, with σ/τ in 10¹⁶ S/(m s):

| Fermi level into the band (eV) | Holes per cm³ | xx | xy | xz | yy | yz | zz |
| --- | --- | --- | --- | --- | --- | --- | --- |
| −0.260 | 1.38×10¹⁶ | 0.0442 | 0.0573 | 0.0000 | 0.0748 | −0.0001 | 0.0003 |
| −0.240 | 3.00×10¹⁶ | 0.0958 | 0.1241 | 0.0000 | 0.1621 | −0.0002 | 0.0006 |
| −0.220 | 6.49×10¹⁶ | 0.2077 | 0.2690 | 0.0000 | 0.3514 | −0.0004 | 0.0012 |
| −0.200 | 1.41×10¹⁷ | 0.4502 | 0.5831 | 0.0001 | 0.7617 | −0.0009 | 0.0026 |
| −0.180 | 3.05×10¹⁷ | 0.9756 | 1.2636 | 0.0001 | 1.6506 | −0.0019 | 0.0057 |
| −0.160 | 6.61×10¹⁷ | 2.1134 | 2.7373 | 0.0002 | 3.5756 | −0.0041 | 0.0123 |
| −0.140 | 1.43×10¹⁸ | 4.5750 | 5.9255 | 0.0005 | 7.7402 | −0.0088 | 0.0266 |
| −0.120 | 3.09×10¹⁸ | 9.8883 | 12.8073 | 0.0012 | 16.7292 | −0.0189 | 0.0574 |
| −0.100 | 6.67×10¹⁸ | 21.3014 | 27.5892 | 0.0025 | 36.0367 | −0.0407 | 0.1234 |
| −0.080 | 1.43×10¹⁹ | 45.5637 | 59.0121 | 0.0052 | 77.0763 | −0.0869 | 0.2631 |
| −0.060 | 3.03×10¹⁹ | 96.0363 | 124.3770 | 0.0107 | 162.4300 | −0.1819 | 0.5508 |
| −0.040 | 6.28×10¹⁹ | 196.5750 | 254.5680 | 0.0210 | 332.3750 | −0.3662 | 1.1108 |

Between those rows, the 3.7×10¹⁷ holes per cm³ of a net doping of 10¹⁷ have this σ/τ, in the same unit:

```
    1.1959     1.5489     0.0001
    1.5489     2.0233    -0.0023
    0.0001    -0.0023     0.0069
```

Dividing by ne²/mₑ = 1.054, also in that unit, gives 1/m in 1/mₑ:

```
    1.135     1.470     0.000
    1.470     1.920    -0.002
    0.000    -0.002     0.007
```

Its principal masses are 0.33 along [1 1 0], over 30 along (0.51, −0.39, 0.77) and over 30 along [−1 2 2]. The conductivity mass of grains side by side is their harmonic mean, 0.980 mₑ. The Fermi level lies 0.175 eV from the edge, inside the gap, where one parabolic band of free electrons would hold 2.91×10¹⁶ per cm³. The density-of-states mass is therefore (3.74×10¹⁷/2.91×10¹⁶)^(2/3) = 5.48 mₑ.

With four different tenths of the k-points left out of the fit, though never the two at the edges, the conductivity mass is 0.9837, 0.9871, 0.9843 and 0.9836. Its largest change, 0.0073 mₑ, is taken as the error from the sampling.

For electrons at 300 K, BoltzTraP2 returned these densities and conductivities, with σ/τ in 10¹⁶ S/(m s):

| Fermi level into the band (eV) | Electrons per cm³ | xx | xy | xz | yy | yz | zz |
| --- | --- | --- | --- | --- | --- | --- | --- |
| −0.312 | 1.03×10¹⁶ | 0.0002 | 0.0003 | 0.0000 | 0.0004 | 0.0000 | 0.0000 |
| −0.292 | 2.24×10¹⁶ | 0.0005 | 0.0006 | 0.0000 | 0.0008 | 0.0000 | 0.0000 |
| −0.272 | 4.85×10¹⁶ | 0.0011 | 0.0013 | 0.0000 | 0.0018 | 0.0000 | 0.0000 |
| −0.252 | 1.05×10¹⁷ | 0.0023 | 0.0028 | 0.0000 | 0.0039 | 0.0000 | 0.0001 |
| −0.232 | 2.28×10¹⁷ | 0.0051 | 0.0060 | 0.0000 | 0.0085 | −0.0001 | 0.0002 |
| −0.212 | 4.94×10¹⁷ | 0.0110 | 0.0130 | 0.0001 | 0.0184 | −0.0001 | 0.0005 |
| −0.192 | 1.07×10¹⁸ | 0.0239 | 0.0281 | 0.0001 | 0.0400 | −0.0003 | 0.0010 |
| −0.172 | 2.32×10¹⁸ | 0.0517 | 0.0610 | 0.0003 | 0.0866 | −0.0006 | 0.0023 |
| −0.152 | 5.02×10¹⁸ | 0.1121 | 0.1321 | 0.0007 | 0.1877 | −0.0014 | 0.0049 |
| −0.132 | 1.09×10¹⁹ | 0.2428 | 0.2863 | 0.0014 | 0.4065 | −0.0030 | 0.0106 |
| −0.112 | 2.34×10¹⁹ | 0.5255 | 0.6200 | 0.0031 | 0.8803 | −0.0064 | 0.0229 |
| −0.092 | 5.01×10¹⁹ | 1.1355 | 1.3408 | 0.0067 | 1.9035 | −0.0138 | 0.0495 |

Between those rows, the 3.7×10¹⁷ electrons per cm³ of a net doping of 10¹⁷ have this σ/τ, in the same unit:

```
    0.008327     0.009817     0.000049
    0.009817     0.013941    -0.000101
    0.000049    -0.000101     0.000363
```

Dividing by ne²/mₑ = 1.054, also in that unit, gives 1/m in 1/mₑ:

```
    0.00790     0.00932     0.00005
    0.00932     0.01323    -0.00010
    0.00005    -0.00010     0.00034
```

Its principal masses are over 30 along [1 1 0], over 30 along (0.79, −0.59, 0.17) and over 30 along [0 1 2]. The conductivity mass of grains side by side is their harmonic mean, 140 mₑ, which says only that the band is flat and its carriers are localised. The Fermi level lies 0.219 eV from the edge, inside the gap, where one parabolic band of free electrons would hold 5.19×10¹⁵ per cm³. The density-of-states mass is therefore (3.74×10¹⁷/5.19×10¹⁵)^(2/3) = 17.3 mₑ.

With four different tenths of the k-points left out of the fit, though never the two at the edges, the conductivity mass is 138.8, 142.5, 140.2 and 140.6. Its largest change, 2.8 mₑ, is taken as the error from the sampling. BoltzTraP2's four fits and sums, for both carriers, took 63 s on 4 CPUs (AMD EPYC).

Hotter carriers reach further from the edge, where a band is no longer a parabola and other valleys begin:

| Carriers | T (K) | Lightest | Middle | Heaviest | Conductivity mass | Density-of-states mass |
| --- | --- | --- | --- | --- | --- | --- |
| holes | 300 | 0.328 | over 30 | over 30 | 0.980 | 5.48 |
| holes | 600 | 0.414 | over 30 | over 30 | 1.24 | 4.23 |
| holes | 900 | 0.504 | over 30 | over 30 | 1.51 | 3.50 |
| electrons | 300 | over 30 | over 30 | over 30 | over 30 | 17.3 |
| electrons | 600 | 15.8 | over 30 | over 30 | over 30 | 10.3 |
| electrons | 900 | 11.7 | over 30 | over 30 | over 30 | 7.78 |

### The undoped crystal

A band holds carriers as N = 2(m kT/2πħ²)^(3/2) levels at its edge would, with m the density-of-states mass above. Heat then excites nᵢ = √(N_c N_v) exp(−E_g/2kT) of each kind. The gap is 0.402 eV, as these bands have it, and is kept at its value for atoms at rest.

| T (K) | N_c (per cm³) | N_v (per cm³) | E_g/2kT | nᵢ (per cm³) | Fermi level above the valence top (eV) |
| --- | --- | --- | --- | --- | --- |
| 300 | 1.81×10²¹ | 3.22×10²⁰ | 7.78 | 3.20×10¹⁷ | 0.179 |
| 600 | 2.35×10²¹ | 6.16×10²⁰ | 3.89 | 2.47×10¹⁹ | 0.166 |
| 900 | 2.83×10²¹ | 8.53×10²⁰ | 2.59 | 1.16×10²⁰ | 0.155 |

### Limits

A mass's error bar is its largest change when a tenth of the k-points is left out of the fit. That covers the sampling alone, and not the functional or the model. Along (0.51, −0.39, 0.77) and [−1 2 2] the holes' mass is over 3, so their motion that way would be by hopping, and band transport's values along it aren't to be believed. Heat excites so many carriers across this gap that a net doping of 10¹⁷ means 3.7×10¹⁷ holes or 3.7×10¹⁷ electrons per cm³ at 300 K, and the masses are for those. Spin–orbit coupling is left out, though it's strong in the open f shell of Yb. So the moments are of spin alone, and wherever f states carry the current these values may be off by far more than their error bars. Any open shell's filling is the one in which the run settled, and wasn't compared with others. No Boltzmann mobility is given. Moments that heat has disordered would scatter the carriers and change their bands, which this calculation leaves out. Whether the crystal can be doped is a question for its defects.

## Thermoelectric transport in Yb2Os3S8O24 (S8)

The bands are VASP's, in r²SCAN, with a Hubbard U where the polymorph has one.

The values are those of state S8, which stands for the polymorph. The bands, and any rates of scattering, are those of the calculation of the carriers.

### From the bands alone

The Seebeck coefficient S is the mean entropy that a carrier takes with it, over its charge. It depends on how the time between collisions changes with energy, and not on its size, so with few carriers, all of one kind, the bands nearly settle it. Rigid bands are filled to each doping. Two simple models show how much it hangs on the scattering: one time for all carriers, and a rate in proportion to the density of states, as sound waves give. σ/τ is the conductivity for each second of that one time. A mean S is tr(σS)/tr σ, in which each direction counts by its conductivity, so off-diagonal terms can put it outside the three entries shown. The second model's rate can turn the sign of S, which is that model's doing and no prediction. Where heat excites about as many carriers as the doping gives, electrons and holes cancel in S, which then hangs on the gap and on the ratio of their times.

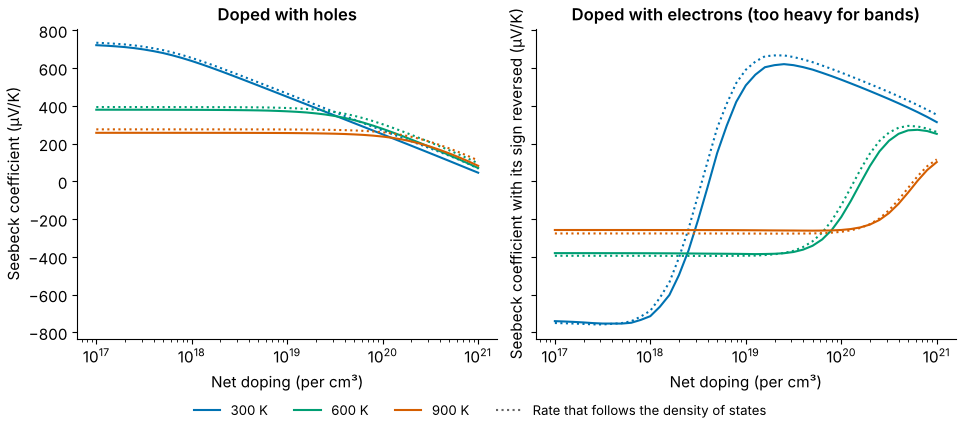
The Seebeck coefficient of Yb2Os3S8O24 (S8) from its bands alone, for grains side by side. Solid lines give every carrier the same time between collisions, and dotted ones a rate of scattering in proportion to the density of states. Where the carriers are too heavy for bands, the values are only formal.

With holes, BoltzTraP2's sums give the following, with S in μV/K:

| T (K) | Net doping per cm³ | Fermi level into the band (eV) | S xx | S yy | S zz | Mean S | Mean S in the second model | σ/τ (S/(m s)) |
| --- | --- | --- | --- | --- | --- | --- | --- | --- |
| 300 | 10¹⁷ | −0.175 | +639 | +603 | +628 | +721 | +734 | 1.08×10¹⁶ |
| 300 | 3×10¹⁷ | −0.167 | +655 | +613 | +632 | +700 | +715 | 1.45×10¹⁶ |
| 300 | 10¹⁸ | −0.147 | +631 | +583 | +593 | +638 | +654 | 3.15×10¹⁶ |
| 300 | 3×10¹⁸ | −0.121 | +554 | +505 | +512 | +551 | +567 | 8.72×10¹⁶ |
| 300 | 10¹⁹ | −0.089 | +452 | +403 | +410 | +448 | +465 | 2.87×10¹⁷ |
| 300 | 3×10¹⁹ | −0.060 | +356 | +310 | +314 | +353 | +371 | 8.54×10¹⁷ |
| 300 | 10²⁰ | −0.027 | +248 | +208 | +207 | +249 | +269 | 2.78×10¹⁸ |
| 300 | 3×10²⁰ | +0.010 | +142 | +120 | +104 | +153 | +179 | 7.79×10¹⁸ |
| 300 | 10²¹ | +0.082 | +27 | +31 | −11 | +46 | +68 | 2.08×10¹⁹ |
| 600 | 10¹⁷ | −0.166 | +269 | +249 | +224 | +380 | +394 | 5.72×10¹⁷ |
| 600 | 3×10¹⁷ | −0.166 | +270 | +250 | +224 | +380 | +394 | 5.75×10¹⁷ |
| 600 | 10¹⁸ | −0.165 | +271 | +251 | +226 | +379 | +394 | 5.82×10¹⁷ |
| 600 | 3×10¹⁸ | −0.163 | +276 | +255 | +232 | +378 | +393 | 6.05×10¹⁷ |
| 600 | 10¹⁹ | −0.155 | +287 | +267 | +247 | +371 | +389 | 6.92×10¹⁷ |
| 600 | 3×10¹⁹ | −0.135 | +300 | +280 | +262 | +348 | +369 | 9.95×10¹⁷ |
| 600 | 10²⁰ | −0.087 | +262 | +244 | +224 | +278 | +303 | 2.36×10¹⁸ |
| 600 | 3×10²⁰ | −0.023 | +175 | +161 | +135 | +186 | +211 | 6.45×10¹⁸ |
| 600 | 10²¹ | +0.081 | +64 | +52 | +14 | +71 | +96 | 1.78×10¹⁹ |
| 900 | 10¹⁷ | −0.153 | +169 | +147 | +95 | +257 | +276 | 2.20×10¹⁸ |
| 900 | 3×10¹⁷ | −0.153 | +169 | +147 | +95 | +257 | +276 | 2.20×10¹⁸ |
| 900 | 10¹⁸ | −0.153 | +169 | +147 | +95 | +257 | +276 | 2.21×10¹⁸ |
| 900 | 3×10¹⁸ | −0.152 | +170 | +148 | +96 | +257 | +276 | 2.23×10¹⁸ |
| 900 | 10¹⁹ | −0.150 | +173 | +151 | +101 | +256 | +275 | 2.29×10¹⁸ |
| 900 | 3×10¹⁹ | −0.142 | +179 | +157 | +111 | +253 | +273 | 2.47×10¹⁸ |
| 900 | 10²⁰ | −0.118 | +194 | +169 | +133 | +237 | +260 | 3.23×10¹⁸ |
| 900 | 3×10²⁰ | −0.058 | +184 | +155 | +126 | +187 | +213 | 5.96×10¹⁸ |
| 900 | 10²¹ | +0.069 | +119 | +68 | +39 | +83 | +111 | 1.50×10¹⁹ |

With four different tenths of the k-points left out of the fit, the mean S at 300 K and 10¹⁹ holes per cm³ is +448.3, +448.6, +448.4 and +448.3.

With electrons, which are too heavy for band transport, so that these are formal values, BoltzTraP2's sums give the following, with S in μV/K:

| T (K) | Net doping per cm³ | Fermi level into the band (eV) | S xx | S yy | S zz | Mean S | Mean S in the second model | σ/τ (S/(m s)) |
| --- | --- | --- | --- | --- | --- | --- | --- | --- |
| 300 | 10¹⁷ | −0.219 | +598 | +571 | +603 | +740 | +750 | 7.96×10¹⁵ |
| 300 | 3×10¹⁷ | −0.212 | +534 | +520 | +553 | +753 | +758 | 5.95×10¹⁵ |
| 300 | 10¹⁸ | −0.192 | +231 | +260 | +172 | +714 | +685 | 2.92×10¹⁵ |
| 300 | 3×10¹⁸ | −0.165 | −192 | −160 | −489 | +241 | +114 | 1.61×10¹⁵ |
| 300 | 10¹⁹ | −0.134 | −548 | −567 | −647 | −509 | −591 | 2.33×10¹⁵ |
| 300 | 3×10¹⁹ | −0.106 | −559 | −590 | −582 | −617 | −661 | 6.22×10¹⁵ |
| 300 | 10²⁰ | −0.074 | −470 | −500 | −480 | −539 | −576 | 2.10×10¹⁶ |
| 300 | 3×10²⁰ | −0.043 | −377 | −400 | −380 | −441 | −478 | 6.78×10¹⁶ |
| 300 | 10²¹ | −0.001 | −266 | −267 | −251 | −314 | −353 | 3.12×10¹⁷ |
| 600 | 10¹⁷ | −0.236 | +269 | +249 | +223 | +380 | +394 | 5.70×10¹⁷ |
| 600 | 3×10¹⁷ | −0.236 | +269 | +248 | +223 | +380 | +394 | 5.68×10¹⁷ |
| 600 | 10¹⁸ | −0.235 | +267 | +247 | +221 | +381 | +394 | 5.60×10¹⁷ |
| 600 | 3×10¹⁸ | −0.233 | +263 | +243 | +215 | +382 | +395 | 5.39×10¹⁷ |
| 600 | 10¹⁹ | −0.225 | +243 | +222 | +187 | +384 | +394 | 4.73×10¹⁷ |
| 600 | 3×10¹⁹ | −0.206 | +173 | +153 | +83 | +375 | +370 | 3.40×10¹⁷ |
| 600 | 10²⁰ | −0.159 | −35 | −51 | −214 | +188 | +126 | 1.94×10¹⁷ |
| 600 | 3×10²⁰ | −0.101 | −245 | −247 | −304 | −205 | −251 | 2.39×10¹⁷ |
| 600 | 10²¹ | −0.026 | −222 | −217 | −214 | −252 | −262 | 7.75×10¹⁷ |
| 900 | 10¹⁷ | −0.249 | +169 | +147 | +94 | +257 | +276 | 2.20×10¹⁸ |
| 900 | 3×10¹⁷ | −0.249 | +168 | +147 | +94 | +257 | +276 | 2.20×10¹⁸ |
| 900 | 10¹⁸ | −0.248 | +168 | +146 | +94 | +257 | +276 | 2.19×10¹⁸ |
| 900 | 3×10¹⁸ | −0.248 | +167 | +146 | +93 | +258 | +276 | 2.17×10¹⁸ |
| 900 | 10¹⁹ | −0.245 | +164 | +143 | +88 | +259 | +276 | 2.12×10¹⁸ |
| 900 | 3×10¹⁹ | −0.238 | +155 | +135 | +74 | +260 | +276 | 1.96×10¹⁸ |
| 900 | 10²⁰ | −0.214 | +117 | +100 | +15 | +257 | +267 | 1.54×10¹⁸ |
| 900 | 3×10²⁰ | −0.159 | +9 | 0 | −132 | +177 | +164 | 9.93×10¹⁷ |
| 900 | 10²¹ | −0.059 | −145 | −140 | −188 | −103 | −117 | 1.12×10¹⁸ |

With four different tenths of the k-points left out of the fit, the mean S at 300 K and 10¹⁹ electrons per cm³ is −510.3, −507.1, −509.2 and −509.2.

### Limits

The error bar on a Seebeck coefficient from the bands alone is its largest change when a tenth of the k-points is left out of the fit. That covers the sampling alone, and not the functional or the model. Along (0.51, −0.39, 0.77) and [−1 2 2] the holes' mass is over 3, so their motion that way would be by hopping, and band transport's values along it aren't to be believed. Heat excites so many carriers across this gap that a net doping of 10¹⁷ means 3.7×10¹⁷ holes or 3.7×10¹⁷ electrons per cm³ at 300 K, and the masses are for those. U − J is 5.7 eV on Yb f, as fixed by matching HSE06's gap in this compound; 1.4 eV on Os d, as fixed by matching half of HSE06's gap in this compound. In the run that relaxed it, with no Hubbard term, the cell was a metal. The moments were started parallel, which needn't be the lowest order, with a net 3 μB, and the cell ended with 4.0. That state is kept at every temperature. That parts the two spins' edges by 6 meV for holes and 201 meV for electrons. Once heat disorders the moments both spins would count alike, which can double a band's effective density of states and add up to (k/e) ln 2 to the size of its Seebeck coefficient. Spin–orbit coupling is left out, though it's strong in the open f shell of Yb. So the moments are of spin alone, and wherever f states carry the current these values may be off by far more than their error bars. Any open shell's filling is the one in which the run settled, and wasn't compared with others. No power factor is given. Moments that heat has disordered would scatter the carriers and change their bands, which this calculation leaves out. The electrons are so heavy that they may hop, and the Seebeck coefficient of a band then doesn't apply. The bands are taken as rigid, and as they are at 0 K. Whether the crystal can be doped so far, or survives these temperatures, isn't decided here.
